# Simulated properties of LiLaYGe3Se9Cl, polymorph F3

The nominal charges in LiLaYGe3Se9Cl are Li +1, La +3, Y +3, Ge +4, Se -2 and Cl -1. A structure search gave the polymorphs and their orderings their names. “The learned potential” is the interatomic potential of that search. Our DFT code, like VASP, is a plane-wave DFT code. These logs supplement a report on the compound, whose other calculations supply the inputs that aren't derived here.

F3-1, one ordering of polymorph F3, as relaxed in r²SCAN+rVV10 with no U, in fractional coordinates:
P1; a 12.119, b 12.135, c 15.330, α 90.1, β 90.2, γ 118.0
Li 0.097 0.840 0.432
Li 0.132 0.175 0.494
Li 0.243 0.581 0.424
Li 0.971 0.917 0.576
La 0.348 0.664 0.659
La 0.802 0.017 0.427
La 0.356 0.674 0.187
La 0.348 0.669 0.923
Y 0.684 0.339 0.674
Y 0.664 0.342 0.422
Y 0.683 0.343 0.172
Y 0.686 0.341 0.923
Ge 0.509 0.985 0.544
Ge 0.524 0.991 0.298
Ge 0.988 0.512 0.549
Ge 0.990 0.517 0.298
Ge 0.466 0.462 0.797
Ge 0.460 0.453 0.546
Ge 0.524 0.989 0.047
Ge 0.520 0.986 0.795
Ge 0.996 0.519 0.049
Ge 0.994 0.518 0.797
Ge 0.461 0.457 0.297
Ge 0.467 0.463 0.048
Se 0.969 0.382 0.173
Se 0.395 0.996 0.416
Se 0.582 0.590 0.922
Se 0.577 0.588 0.669
Se 0.390 0.965 0.173
Se 0.974 0.382 0.424
Se 0.715 0.179 0.300
Se 0.702 0.172 0.543
Se 0.560 0.824 0.537
Se 0.555 0.814 0.793
Se 0.268 0.447 0.299
Se 0.259 0.428 0.544
Se 0.470 0.270 0.290
Se 0.474 0.269 0.554
Se 0.808 0.535 0.550
Se 0.813 0.540 0.798
Se 0.168 0.706 0.306
Se 0.167 0.700 0.542
Se 0.968 0.379 0.674
Se 0.388 0.965 0.921
Se 0.591 0.562 0.423
Se 0.584 0.588 0.174
Se 0.381 0.962 0.671
Se 0.971 0.384 0.923
Se 0.711 0.171 0.796
Se 0.712 0.174 0.049
Se 0.559 0.818 0.050
Se 0.585 0.836 0.301
Se 0.271 0.451 0.794
Se 0.274 0.456 0.052
Se 0.482 0.278 0.798
Se 0.482 0.278 0.045
Se 0.814 0.541 0.048
Se 0.809 0.539 0.299
Se 0.175 0.706 0.792
Se 0.177 0.707 0.053
Cl 0.172 0.007 0.531
Cl 0.873 0.828 0.443
Cl 0.941 0.091 0.583
Cl 0.029 0.133 0.354
Li has 3 to 5 Se/Cl at 2.26–3.01 Å; La has 7 or 8 Se/Cl at 2.68–3.45 Å; Y has 7 Se at 2.87–3.27 Å; Ge has 4 Se at 2.28–2.48 Å.
By those neighbours, the Li polyhedra share corners and edges with one another and form chains; the La polyhedra share corners and faces with one another and form chains; the Y polyhedra share faces with one another and form chains; the Ge polyhedra share corners with one another and form chains. All the bonds between cations and anions together form a three-dimensional network.

A calculation below may use another cell or other axes, or relax the structure again.

## Charges and bonding of LiLaYGe3Se9Cl in polymorph F3

Values are for ordering F3-1 (P1) alone. It stands for 93% of this polymorph's weight at 300 K, which includes any orderings that have no DFT of their own.

Bader's analysis divides space at the surfaces across which the electron density has no gradient, so that each nucleus has a basin. The basins were found in the density of all electrons, rebuilt from the projector-augmented waves, with the weights of Yu and Trinkle in critic2. The smooth valence density was then added up in them, since a grid can't resolve the cusps at the nuclei.

The cell has 64 atoms, and these vectors in Å, which fix the axes x, y and z and all fractional coordinates: a₁ = (12.1187, -0.0250, -0.0004); a₂ = (-5.6710, 10.7278, -0.0009); a₃ = (-0.0523, -0.0709, 15.3301). The density is that of r²SCAN+rVV10 in VASP at 600 eV, on a 2×2×1 mesh of k-points, and is tabulated on a grid of 216×216×256 points.

```
       N       E                     dE             d eps       ncg     rms          rms(c)
DAV:   1    -0.976913182566E+03   -0.97691E+03   -0.16188E+01  4120   0.194E+01    0.500E+00
DAV:   2    -0.976609297366E+03    0.30389E+00   -0.22072E+00  4928   0.973E+00    0.428E+00
DAV:   3    -0.976561790415E+03    0.47507E-01   -0.46898E-01  4960   0.313E+00    0.351E+00
DAV:   4    -0.976543257755E+03    0.18533E-01   -0.15046E-01  5032   0.175E+00    0.132E+00
DAV:   5    -0.976541491381E+03    0.17664E-02   -0.94165E-02  4952   0.116E+00    0.638E-01
DAV:   6    -0.976543176100E+03   -0.16847E-02   -0.21680E-02  4960   0.838E-01    0.635E-01
DAV:   7    -0.976544184280E+03   -0.10082E-02   -0.37734E-03  5056   0.285E-01    0.304E-01
DAV:   8    -0.976545030307E+03   -0.84603E-03   -0.10682E-03  4880   0.155E-01    0.133E-01
DAV:   9    -0.976545863512E+03   -0.83320E-03   -0.62766E-04  4584   0.100E-01    0.384E-02
DAV:  10    -0.976546247246E+03   -0.38373E-03   -0.15389E-04  3024   0.601E-02    0.572E-02
DAV:  11    -0.976546607405E+03   -0.36016E-03   -0.85346E-05  2568   0.557E-02    0.144E-02
DAV:  12    -0.976547332164E+03   -0.72476E-03   -0.47751E-04  2960   0.554E-02    0.257E-02
DAV:  13    -0.976547349572E+03   -0.17408E-04   -0.33825E-05  2184   0.575E-02
   1 F= -.97654735E+03 E0= -.97654735E+03  d E =-.263280E-37
```

This is critic2's table, with the atoms in order of atomic number. Volumes are in bohr³, each of 0.14818 Å³. The last column has the valence electrons in each basin, and the columns cp, ncp and mult, which label the sites, aren't used. Nor are Pop and Lap, the sums of the whole density and its Laplacian, which the cusps spoil.

```
* Integrated atomic properties
# Integrable properties 1 to 4
# Id   cp   ncp   Name  Z   mult     Volume            Pop             Lap          electrons
  1    1    1      Li   3   --   3.28572929E+01  2.08280485E+00 -8.99114131E-02  2.08329319E+00
  2    2    2      Li   3   --   2.87523776E+01  2.09260075E+00 -1.97491817E-02  2.09310066E+00
  3    3    3      Li   3   --   2.89296975E+01  2.10181183E+00  4.44835688E-03  2.10231686E+00
  4    4    4      Li   3   --   3.98079722E+01  2.09226288E+00  2.77076590E-01  2.09253561E+00
  5    5    5      Cl   17  --   2.93739189E+02  1.78828340E+01  4.37863340E+00  7.88296880E+00
  6    6    6      Cl   17  --   2.71313119E+02  1.74980098E+01  1.27109938E+00  7.80807899E+00
  7    7    7      Cl   17  --   3.39224254E+02  1.77305335E+01 -7.93841441E-01  7.80097321E+00
  8    8    8      Cl   17  --   3.73515506E+02  1.75412757E+01 -1.04501274E+00  7.74254176E+00
  9    9    9      Ge   32  --   1.04911198E+02  3.34720085E+01 -2.97751257E+00  1.30365668E+01
  10   10   10     Ge   32  --   1.05019831E+02  3.28980928E+01  1.24558267E+00  1.30579948E+01
  11   11   11     Ge   32  --   1.04830311E+02  2.98038249E+01  8.43366537E-01  1.30238598E+01
  12   12   12     Ge   32  --   1.06401960E+02  3.09458923E+01  1.47699471E+00  1.30278989E+01
  13   13   13     Ge   32  --   1.08707941E+02  3.19391151E+01  8.93663717E+00  1.30202864E+01
  14   14   14     Ge   32  --   1.06835236E+02  3.05275262E+01  5.06850687E+00  1.30223771E+01
  15   15   15     Ge   32  --   1.07577556E+02  3.06419044E+01  2.37374926E+00  1.30240714E+01
  16   16   16     Ge   32  --   1.07986970E+02  2.98044574E+01 -2.91673346E+00  1.30288997E+01
  17   17   17     Ge   32  --   1.07744052E+02  3.07187415E+01 -1.72359180E-01  1.30176451E+01
  18   18   18     Ge   32  --   1.07270937E+02  3.17572974E+01 -2.70778079E+00  1.30196152E+01
  19   19   19     Ge   32  --   1.07821822E+02  3.06128702E+01  4.22366435E+00  1.30177745E+01
  20   20   20     Ge   32  --   1.08922259E+02  3.24677347E+01  1.20408621E+01  1.30188607E+01
  21   21   21     Se   34  --   2.56868729E+02  3.33282207E+01  6.28757971E-01  6.58365954E+00
  22   22   22     Se   34  --   2.23962630E+02  3.34328207E+01 -2.84497778E+00  6.53311558E+00
  23   23   23     Se   34  --   2.53890840E+02  3.41606200E+01  3.44656985E+00  6.60538921E+00
  24   24   24     Se   34  --   2.37884262E+02  3.35713301E+01 -5.19364084E+00  6.63385541E+00
  25   25   25     Se   34  --   2.82894480E+02  3.34670024E+01 -7.24825552E-01  6.57403646E+00
  26   26   26     Se   34  --   2.07583375E+02  3.32385673E+01  9.59264969E-01  6.66019113E+00
  27   27   27     Se   34  --   2.21822757E+02  3.40484704E+01 -2.04642041E+00  6.93233931E+00
  28   28   28     Se   34  --   2.03944225E+02  3.44337157E+01  1.05500961E+00  6.92620977E+00
  29   29   29     Se   34  --   2.49489420E+02  3.40171462E+01  3.03693555E+00  6.81615500E+00
  30   30   30     Se   34  --   3.10511276E+02  4.44849171E+01  9.13047339E+00  6.79202445E+00
  31   31   31     Se   34  --   2.56847264E+02  3.36316184E+01 -2.06912391E+00  6.81281501E+00
  32   32   32     Se   34  --   2.63566806E+02  3.37209727E+01 -9.07570950E-01  6.89921168E+00
  33   33   33     Se   34  --   2.65257669E+02  3.37612843E+01 -1.65925990E+00  6.85985542E+00
  34   34   34     Se   34  --   2.24460018E+02  3.46519855E+01 -3.55950922E+00  6.85071659E+00
  35   35   35     Se   34  --   2.35458564E+02  3.40305270E+01 -4.97781415E-01  6.86749942E+00
  36   36   36     Se   34  --   3.22433995E+02  3.37181000E+01  1.52429780E+00  6.86605571E+00
  37   37   37     Se   34  --   2.95388339E+02  3.36446976E+01  9.32993210E-01  6.88117385E+00
  38   38   38     Se   34  --   2.46344221E+02  3.45329354E+01 -1.63708771E+00  6.89644916E+00
  39   39   39     Se   34  --   2.25475614E+02  3.34776116E+01  5.81934534E-02  6.58766488E+00
  40   40   40     Se   34  --   3.11226867E+02  3.37084964E+01 -1.33598536E+00  6.57968591E+00
  41   41   41     Se   34  --   2.02352933E+02  3.32439070E+01  1.00736507E+00  6.57852651E+00
  42   42   42     Se   34  --   2.44591012E+02  3.45619272E+01 -1.77902382E-01  6.62639533E+00
  43   43   43     Se   34  --   2.37080439E+02  3.34217801E+01  5.28112670E-01  6.53281968E+00
  44   44   44     Se   34  --   2.97074617E+02  3.45410892E+01  1.06767268E+00  6.60388230E+00
  45   45   45     Se   34  --   2.88632695E+02  3.43001049E+01 -2.73008523E+00  6.84179090E+00
  46   46   46     Se   34  --   3.06086110E+02  3.36005913E+01 -2.57427707E+00  6.83881285E+00
  47   47   47     Se   34  --   3.29341290E+02  3.40238032E+01  7.32943197E-01  6.78389062E+00
  48   48   48     Se   34  --   2.79565043E+02  3.39786299E+01 -3.96767004E-01  6.81545630E+00
  49   49   49     Se   34  --   3.15457759E+02  3.35392989E+01 -3.74873323E+00  6.78629626E+00
  50   50   50     Se   34  --   3.27528037E+02  3.36671742E+01 -7.85196849E+00  6.78127068E+00
  51   51   51     Se   34  --   2.94000880E+02  3.61828933E+01 -7.54635792E+00  6.83815946E+00
  52   52   52     Se   34  --   3.05238628E+02  3.46456108E+01 -7.61356470E+00  6.84016485E+00
  53   53   53     Se   34  --   3.29670968E+02  3.64275773E+01  3.25859816E+00  6.85541635E+00
  54   54   54     Se   34  --   2.52522978E+02  3.34394480E+01 -1.57885991E+00  6.85129305E+00
  55   55   55     Se   34  --   3.08080185E+02  3.40049546E+01  2.51939340E+00  6.78590539E+00
  56   56   56     Se   34  --   3.21681314E+02  3.34340563E+01  3.57600671E-01  6.78087440E+00
  57   57   57     Y    39  --   1.03703497E+02  3.55680779E+01 -8.88961397E-01  9.06662152E+00
  58   58   58     Y    39  --   1.03027103E+02  3.61903196E+01 -1.57516573E+00  9.06916650E+00
  59   59   59     Y    39  --   1.04157986E+02  3.61118230E+01  1.72403219E+00  9.06417405E+00
  60   60   60     Y    39  --   1.04327940E+02  3.60165599E+01 -1.91350183E+00  9.06504489E+00
  61   61   61     La   57  --   1.46755275E+02  5.37482373E+01  1.26411050E+00  9.16766598E+00
  62   62   62     La   57  --   1.49933544E+02  5.31815232E+01 -1.37541775E+00  8.98518730E+00
  63   63   63     La   57  --   1.47492800E+02  5.35259606E+01 -1.42065774E+00  9.16800859E+00
  64   64   64     La   57  --   1.43799019E+02  5.37750582E+01 -8.64843168E-01  9.19340738E+00
  65    --   --    ??   --  --   1.58506390E+00  9.32960762E-06  4.33916424E-02  7.45856050E-06
  66    --   --    ??   --  --   1.11174043E+00  1.91663728E-06  1.34509506E-03  6.18055321E-09
  67    --   --    ??   --  --   1.52963773E+00  2.03067802E-06  3.22064507E-02 -6.20030193E-07
  68    --   --    ??   --  --   7.46746064E-01  9.26667967E-07  5.25852459E-03 -3.74723830E-07
  69    --   --    ??   --  --   3.25958147E-01  3.42623258E-07  9.99873169E-04 -2.43456961E-07
------------------------------------------------------------------------------------------------
  Sum                            1.34348820E+04  2.04680306E+03 -1.81051350E-11  5.12000001E+02
```

critic2 took 97.0 s, reading the grids included, with 16 threads (AMD EPYC).

The basins hold 512.000 of the cell's 512 valence electrons, and fill 1990.84 of its 1990.84 Å³. An atom's charge is the valence count that the calculation gives it, less the electrons N in its basin. Its radius is that of a sphere of the basin's volume.

| Site | Atoms | Fractional position | Valence | N | Charge (e) | Volume (Å³) | Radius (Å) |
| --- | --- | --- | --- | --- | --- | --- | --- |
| Li1 | 1 | 0.097 0.840 0.432 | 3 | 2.083 | +0.917 | 4.87 | 1.05 |
| Li2 | 1 | 0.132 0.175 0.494 | 3 | 2.093 | +0.907 | 4.26 | 1.01 |
| Li3 | 1 | 0.243 0.581 0.424 | 3 | 2.102 | +0.898 | 4.29 | 1.01 |
| Li4 | 1 | 0.971 0.917 0.576 | 3 | 2.092 | +0.908 | 5.90 | 1.12 |
| La1 | 1 | 0.348 0.664 0.659 | 11 | 9.168 | +1.832 | 21.75 | 1.73 |
| La2 | 1 | 0.802 0.017 0.427 | 11 | 8.985 | +2.015 | 22.22 | 1.74 |
| La3 | 1 | 0.356 0.674 0.187 | 11 | 9.168 | +1.832 | 21.86 | 1.73 |
| La4 | 1 | 0.348 0.669 0.923 | 11 | 9.193 | +1.807 | 21.31 | 1.72 |
| Y1 | 1 | 0.683 0.339 0.674 | 11 | 9.067 | +1.933 | 15.37 | 1.54 |
| Y2 | 1 | 0.664 0.342 0.422 | 11 | 9.069 | +1.931 | 15.27 | 1.54 |
| Y3 | 1 | 0.683 0.343 0.172 | 11 | 9.064 | +1.936 | 15.43 | 1.54 |
| Y4 | 1 | 0.686 0.341 0.923 | 11 | 9.065 | +1.935 | 15.46 | 1.55 |
| Ge1 | 1 | 0.509 0.985 0.544 | 14 | 13.037 | +0.963 | 15.55 | 1.55 |
| Ge2 | 1 | 0.524 0.991 0.298 | 14 | 13.058 | +0.942 | 15.56 | 1.55 |
| Ge3 | 1 | 0.988 0.512 0.549 | 14 | 13.024 | +0.976 | 15.53 | 1.55 |
| Ge4 | 1 | 0.990 0.517 0.298 | 14 | 13.028 | +0.972 | 15.77 | 1.56 |
| Ge5 | 1 | 0.466 0.462 0.797 | 14 | 13.020 | +0.980 | 16.11 | 1.57 |
| Ge6 | 1 | 0.460 0.453 0.546 | 14 | 13.022 | +0.978 | 15.83 | 1.56 |
| Ge7 | 1 | 0.524 0.989 0.047 | 14 | 13.024 | +0.976 | 15.94 | 1.56 |
| Ge8 | 1 | 0.520 0.986 0.795 | 14 | 13.029 | +0.971 | 16.00 | 1.56 |
| Ge9 | 1 | 0.996 0.519 0.049 | 14 | 13.018 | +0.982 | 15.97 | 1.56 |
| Ge10 | 1 | 0.994 0.518 0.797 | 14 | 13.020 | +0.980 | 15.90 | 1.56 |
| Ge11 | 1 | 0.461 0.457 0.297 | 14 | 13.018 | +0.982 | 15.98 | 1.56 |
| Ge12 | 1 | 0.467 0.463 0.048 | 14 | 13.019 | +0.981 | 16.14 | 1.57 |
| Se1 | 1 | 0.969 0.382 0.173 | 6 | 6.584 | -0.584 | 38.06 | 2.09 |
| Se2 | 1 | 0.395 0.996 0.416 | 6 | 6.533 | -0.533 | 33.19 | 1.99 |
| Se3 | 1 | 0.582 0.590 0.922 | 6 | 6.605 | -0.605 | 37.62 | 2.08 |
| Se4 | 1 | 0.577 0.588 0.669 | 6 | 6.634 | -0.634 | 35.25 | 2.03 |
| Se5 | 1 | 0.390 0.965 0.173 | 6 | 6.574 | -0.574 | 41.92 | 2.15 |
| Se6 | 1 | 0.974 0.382 0.424 | 6 | 6.660 | -0.660 | 30.76 | 1.94 |
| Se7 | 1 | 0.715 0.179 0.300 | 6 | 6.932 | -0.932 | 32.87 | 1.99 |
| Se8 | 1 | 0.702 0.172 0.543 | 6 | 6.926 | -0.926 | 30.22 | 1.93 |
| Se9 | 1 | 0.560 0.824 0.537 | 6 | 6.816 | -0.816 | 36.97 | 2.07 |
| Se10 | 1 | 0.555 0.814 0.793 | 6 | 6.792 | -0.792 | 46.01 | 2.22 |
| Se11 | 1 | 0.268 0.447 0.299 | 6 | 6.813 | -0.813 | 38.06 | 2.09 |
| Se12 | 1 | 0.259 0.428 0.544 | 6 | 6.899 | -0.899 | 39.06 | 2.10 |
| Se13 | 1 | 0.470 0.270 0.290 | 6 | 6.860 | -0.860 | 39.31 | 2.11 |
| Se14 | 1 | 0.474 0.269 0.554 | 6 | 6.851 | -0.851 | 33.26 | 2.00 |
| Se15 | 1 | 0.808 0.535 0.550 | 6 | 6.867 | -0.867 | 34.89 | 2.03 |
| Se16 | 1 | 0.813 0.540 0.798 | 6 | 6.866 | -0.866 | 47.78 | 2.25 |
| Se17 | 1 | 0.168 0.706 0.306 | 6 | 6.881 | -0.881 | 43.77 | 2.19 |
| Se18 | 1 | 0.167 0.700 0.542 | 6 | 6.896 | -0.896 | 36.50 | 2.06 |
| Se19 | 1 | 0.968 0.379 0.674 | 6 | 6.588 | -0.588 | 33.41 | 2.00 |
| Se20 | 1 | 0.388 0.965 0.921 | 6 | 6.580 | -0.580 | 46.12 | 2.22 |
| Se21 | 1 | 0.591 0.562 0.423 | 6 | 6.579 | -0.579 | 29.99 | 1.93 |
| Se22 | 1 | 0.584 0.588 0.174 | 6 | 6.626 | -0.626 | 36.24 | 2.05 |
| Se23 | 1 | 0.381 0.962 0.671 | 6 | 6.533 | -0.533 | 35.13 | 2.03 |
| Se24 | 1 | 0.971 0.384 0.923 | 6 | 6.604 | -0.604 | 44.02 | 2.19 |
| Se25 | 1 | 0.711 0.171 0.796 | 6 | 6.842 | -0.842 | 42.77 | 2.17 |
| Se26 | 1 | 0.712 0.174 0.049 | 6 | 6.839 | -0.839 | 45.36 | 2.21 |
| Se27 | 1 | 0.559 0.818 0.050 | 6 | 6.784 | -0.784 | 48.80 | 2.27 |
| Se28 | 1 | 0.585 0.837 0.301 | 6 | 6.816 | -0.816 | 41.43 | 2.15 |
| Se29 | 1 | 0.271 0.451 0.794 | 6 | 6.786 | -0.786 | 46.75 | 2.23 |
| Se30 | 1 | 0.274 0.456 0.052 | 6 | 6.781 | -0.781 | 48.53 | 2.26 |
| Se31 | 1 | 0.482 0.278 0.798 | 6 | 6.838 | -0.838 | 43.57 | 2.18 |
| Se32 | 1 | 0.482 0.278 0.045 | 6 | 6.840 | -0.840 | 45.23 | 2.21 |
| Se33 | 1 | 0.814 0.541 0.048 | 6 | 6.855 | -0.855 | 48.85 | 2.27 |
| Se34 | 1 | 0.809 0.539 0.299 | 6 | 6.851 | -0.851 | 37.42 | 2.07 |
| Se35 | 1 | 0.175 0.706 0.792 | 6 | 6.786 | -0.786 | 45.65 | 2.22 |
| Se36 | 1 | 0.177 0.707 0.053 | 6 | 6.781 | -0.781 | 47.67 | 2.25 |
| Cl1 | 1 | 0.172 0.007 0.531 | 7 | 7.883 | -0.883 | 43.53 | 2.18 |
| Cl2 | 1 | 0.873 0.828 0.443 | 7 | 7.808 | -0.808 | 40.20 | 2.13 |
| Cl3 | 1 | 0.941 0.091 0.583 | 7 | 7.801 | -0.801 | 50.27 | 2.29 |
| Cl4 | 1 | 0.029 0.133 0.354 | 7 | 7.742 | -0.742 | 55.35 | 2.36 |

For an error bar the charges were found again in r²SCAN with lighter settings: 500 eV, a 1×1×1 mesh, a grid of 180×180×216 points and no rVV10.

```
* Integrated atomic properties
# Integrable properties 1 to 4
# Id   cp   ncp   Name  Z   mult     Volume            Pop             Lap          electrons
  1    1    1      Li   3   --   3.28506672E+01  2.08301942E+00 -3.14736156E-01  2.08292598E+00
  2    2    2      Li   3   --   2.88885451E+01  2.09247078E+00  2.34500010E-01  2.09282294E+00
  3    3    3      Li   3   --   2.92517901E+01  2.10270659E+00 -1.94483158E-02  2.10348763E+00
  4    4    4      Li   3   --   3.95254099E+01  2.09155215E+00 -2.11803785E+00  2.09185899E+00
  5    5    5      Cl   17  --   2.92823417E+02  1.76302682E+01  3.62737778E+01  7.88139755E+00
  6    6    6      Cl   17  --   2.69721029E+02  1.84532529E+01  4.82830266E-01  7.80812692E+00
  7    7    7      Cl   17  --   3.38239301E+02  1.78939414E+01  3.11336317E+00  7.80073771E+00
  8    8    8      Cl   17  --   3.69849163E+02  1.73568856E+01  2.95812137E+00  7.74252056E+00
  9    9    9      Ge   32  --   1.04867737E+02  2.95211935E+01  7.17188105E-01  1.30380442E+01
  10   10   10     Ge   32  --   1.04968243E+02  3.01720190E+01  1.94374193E-01  1.30595754E+01
  11   11   11     Ge   32  --   1.04806890E+02  2.98790734E+01 -3.40974835E+00  1.30257771E+01
  12   12   12     Ge   32  --   1.06348528E+02  3.16951505E+01 -7.24868196E+00  1.30296896E+01
  13   13   13     Ge   32  --   1.08599848E+02  3.34829314E+01 -1.90697566E+01  1.30202664E+01
  14   14   14     Ge   32  --   1.06797965E+02  3.03779923E+01 -2.86538497E+00  1.30235519E+01
  15   15   15     Ge   32  --   1.07591512E+02  3.36857536E+01 -2.01764242E+00  1.30274094E+01
  16   16   16     Ge   32  --   1.07991983E+02  2.97148881E+01 -1.67410445E+00  1.30321336E+01
  17   17   17     Ge   32  --   1.07692084E+02  2.97420522E+01 -4.63852937E+00  1.30196643E+01
  18   18   18     Ge   32  --   1.07211135E+02  3.16404612E+01 -5.28009178E+00  1.30213218E+01
  19   19   19     Ge   32  --   1.07729945E+02  3.03706713E+01 -4.43004302E+00  1.30179766E+01
  20   20   20     Ge   32  --   1.08815546E+02  2.99481622E+01 -4.32630555E+00  1.30189189E+01
  21   21   21     Se   34  --   2.57587402E+02  3.30107006E+01  1.40616774E+01  6.58249424E+00
  22   22   22     Se   34  --   2.23929793E+02  3.43310894E+01 -1.14041914E+00  6.53434257E+00
  23   23   23     Se   34  --   2.53032973E+02  3.35585954E+01 -2.59105493E+00  6.60501165E+00
  24   24   24     Se   34  --   2.37723278E+02  3.34863919E+01 -6.49120186E-01  6.63371510E+00
  25   25   25     Se   34  --   2.82646670E+02  3.30576634E+01  2.09665321E+00  6.57301076E+00
  26   26   26     Se   34  --   2.07533450E+02  3.31022026E+01 -1.65419979E+00  6.65781595E+00
  27   27   27     Se   34  --   2.21795631E+02  3.38827595E+01  1.00096746E+00  6.93607643E+00
  28   28   28     Se   34  --   2.03972951E+02  3.39308902E+01 -2.86571944E+00  6.92891721E+00
  29   29   29     Se   34  --   2.49407096E+02  3.39256629E+01 -2.99771114E-01  6.81701842E+00
  30   30   30     Se   34  --   3.09458068E+02  3.41573009E+01 -6.90872761E-01  6.79403023E+00
  31   31   31     Se   34  --   2.56525283E+02  3.32950050E+01  3.73071540E-01  6.81312350E+00
  32   32   32     Se   34  --   2.63091605E+02  3.35073154E+01  6.63197993E+00  6.89779733E+00
  33   33   33     Se   34  --   2.64974209E+02  3.34825894E+01  1.88750219E+00  6.85928087E+00
  34   34   34     Se   34  --   2.24346199E+02  3.36119046E+01  3.33087431E+00  6.84968167E+00
  35   35   35     Se   34  --   2.35122161E+02  3.38375621E+01  2.90381365E+00  6.86717527E+00
  36   36   36     Se   34  --   3.10603264E+02  3.35681504E+01  2.97547165E+00  6.86598850E+00
  37   37   37     Se   34  --   2.95677016E+02  3.89299293E+01 -8.23695717E-01  6.88246620E+00
  38   38   38     Se   34  --   2.46011843E+02  6.24067095E+01 -3.91597121E+01  6.89750219E+00
  39   39   39     Se   34  --   2.25314960E+02  3.33078502E+01  2.60309860E+00  6.58669053E+00
  40   40   40     Se   34  --   3.10751606E+02  3.56796563E+01  1.15639340E+00  6.57885747E+00
  41   41   41     Se   34  --   2.02348408E+02  3.30944377E+01  1.50312404E+00  6.57740443E+00
  42   42   42     Se   34  --   2.44850884E+02  3.41922035E+01 -7.44937855E+00  6.62673157E+00
  43   43   43     Se   34  --   2.37052578E+02  3.35184925E+01  1.38621746E+00  6.53161910E+00
  44   44   44     Se   34  --   2.98463887E+02  3.35196640E+01  2.06337228E+00  6.60300808E+00
  45   45   45     Se   34  --   2.88614800E+02  3.83628373E+01  1.08860275E+00  6.84275846E+00
  46   46   46     Se   34  --   3.04827209E+02  3.35076686E+01 -1.00603624E+00  6.83933678E+00
  47   47   47     Se   34  --   3.26627387E+02  3.34802589E+01 -3.62635513E-01  6.78556332E+00
  48   48   48     Se   34  --   2.79142856E+02  3.37255029E+01 -7.94724888E-01  6.81627569E+00
  49   49   49     Se   34  --   3.15720530E+02  3.32493801E+01  8.33125713E+00  6.78676776E+00
  50   50   50     Se   34  --   3.27334058E+02  3.55356333E+01  2.05319322E+00  6.78167271E+00
  51   51   51     Se   34  --   2.93395987E+02  3.36332209E+01  1.41353788E+01  6.83591139E+00
  52   52   52     Se   34  --   3.04147631E+02  3.45191291E+01  6.57627821E+00  6.83832839E+00
  53   53   53     Se   34  --   3.12953014E+02  3.33591344E+01  6.15968414E-01  6.85556791E+00
  54   54   54     Se   34  --   2.52117169E+02  3.34365326E+01  6.39531271E+00  6.85172207E+00
  55   55   55     Se   34  --   3.06750707E+02  3.38835848E+01 -1.05212001E+00  6.78768511E+00
  56   56   56     Se   34  --   3.17373519E+02  3.33785548E+01  4.27412668E-01  6.78274673E+00
  57   57   57     Y    39  --   1.03756655E+02  3.69463723E+01 -1.37697227E+00  9.06540989E+00
  58   58   58     Y    39  --   1.03013762E+02  3.57647115E+01 -1.94115903E-01  9.06687194E+00
  59   59   59     Y    39  --   1.04195384E+02  4.47699143E+01 -7.25481826E+00  9.06286097E+00
  60   60   60     Y    39  --   1.04378209E+02  3.56104872E+01 -2.26881382E+00  9.06366772E+00
  61   61   61     La   57  --   1.46651756E+02  5.24515622E+01 -1.87056948E+00  9.16331776E+00
  62   62   62     La   57  --   1.49817438E+02  5.34763870E+01 -5.83696022E-01  8.98254044E+00
  63   63   63     La   57  --   1.47387158E+02  5.39586747E+01  1.81333386E+00  9.16359903E+00
  64   64   64     La   57  --   1.43724862E+02  5.30358202E+01  6.98725902E-01  9.18924952E+00
  65    --   --    ??   --  --   3.19856649E+00  3.92583084E-05  1.60119617E-01  3.80159727E-05
  66    --   --    ??   --  --   2.94247626E+00  4.02549895E-05 -1.28217857E-03  3.88505222E-05
  67    --   --    ??   --  --   4.66830371E+00  2.12751932E-05 -6.18649281E-04  1.82880110E-05
  68    --   --    ??   --  --   4.41963670E+00  2.47357693E-05  4.84710488E-01  2.15932258E-05
  69    --   --    ??   --  --   7.29166094E+00  2.68947036E-05 -5.11153920E-02  2.00378202E-05
  70    --   --    ??   --  --   4.95456398E+00  1.50797331E-05 -5.01100929E-04  9.91226093E-06
  71    --   --    ??   --  --   8.61083966E+00  1.91625203E-05 -1.84006773E-01  1.04220256E-05
  72    --   --    ??   --  --   2.49023020E+00  8.36661041E-06 -5.41834398E-05  6.36460834E-06
  73    --   --    ??   --  --   5.02193710E+00  1.59098348E-05  3.00850365E-04  1.14260450E-05
  74    --   --    ??   --  --   2.76877618E+00  6.62238822E-06  6.44610252E-04  3.69263969E-06
  75    --   --    ??   --  --   5.90601547E-02  2.05723680E-07 -1.57097537E-02  1.61676818E-07
  76    --   --    ??   --  --   3.65321693E+00  4.82059194E-06 -7.57227555E-02  9.71092756E-07
  77    --   --    ??   --  --   2.36551869E+00  2.48467963E-06  5.21762916E-01 -6.37112491E-08
  78    --   --    ??   --  --   3.07167789E+00  3.49109680E-06  5.83756422E-01  2.43468904E-07
  79    --   --    ??   --  --   6.43520553E-01  6.30074957E-07 -5.16294613E-03 -5.30777683E-08
------------------------------------------------------------------------------------------------
  Sum                            1.34348820E+04  2.06841477E+03 -5.29643690E-12  5.12000000E+02
```

critic2 took 32.2 s, reading the grids included, with 16 threads (AMD EPYC).

Then they were found with those settings in the hybrid HSE06.

```
       N       E                     dE             d eps       ncg     rms          rms(c)
DAV:   1    -0.367504093145E+03   -0.36750E+03   -0.11445E+01  1040   0.197E+01    0.398E+00
DAV:   2    -0.367666240328E+03   -0.16215E+00   -0.12503E+00  1200   0.616E+00    0.294E+00
DAV:   3    -0.367656298946E+03    0.99414E-02   -0.99767E-02   992   0.109E+00    0.239E+00
DAV:   4    -0.367648556313E+03    0.77426E-02   -0.39510E-02  1168   0.885E-01    0.187E+00
DAV:   5    -0.367644232620E+03    0.43237E-02   -0.66976E-03   704   0.333E-01    0.140E+00
DAV:   6    -0.367642435738E+03    0.17969E-02   -0.71220E-03   640   0.380E-01    0.112E+00
DAV:   7    -0.367641441190E+03    0.99455E-03   -0.94536E-04   448   0.351E-01    0.842E-01
DAV:   8    -0.367640878355E+03    0.56284E-03   -0.11351E-03   448   0.391E-01    0.638E-01
DAV:   9    -0.367640695420E+03    0.18293E-03   -0.20004E-03   480   0.454E-01    0.494E-01
DAV:  10    -0.367640699792E+03   -0.43718E-05   -0.18258E-03   480   0.416E-01    0.398E-01
DAV:  11    -0.367640734999E+03   -0.35208E-04   -0.10638E-03   448   0.456E-01    0.303E-01
DAV:  12    -0.367640799814E+03   -0.64815E-04   -0.10045E-03   448   0.400E-01    0.234E-01
DAV:  13    -0.367640879958E+03   -0.80144E-04   -0.93660E-04   416   0.439E-01    0.180E-01
DAV:  14    -0.367640964985E+03   -0.85027E-04   -0.88081E-04   400   0.378E-01
   1 F= -.36764096E+03 E0= -.36764096E+03  d E =-.341071E-32
```

```
* Integrated atomic properties
# Integrable properties 1 to 4
# Id   cp   ncp   Name  Z   mult     Volume            Pop             Lap          electrons
  1    1    1      Li   3   --   3.34480050E+01  2.08928969E+00  6.78931253E-02  2.08892786E+00
  2    2    2      Li   3   --   2.93407396E+01  2.09809608E+00  1.36939889E-01  2.09820045E+00
  3    3    3      Li   3   --   2.96691717E+01  2.11094200E+00 -1.90083114E-02  2.11143039E+00
  4    4    4      Li   3   --   4.07297771E+01  2.09811486E+00 -2.18339691E+00  2.09803269E+00
  5    5    5      Cl   17  --   2.91408196E+02  1.76309466E+01  3.53615938E+01  7.88084430E+00
  6    6    6      Cl   17  --   2.68695873E+02  1.84584033E+01 -1.77307174E-01  7.81242350E+00
  7    7    7      Cl   17  --   3.37392520E+02  1.78992797E+01  2.64246474E+00  7.80522155E+00
  8    8    8      Cl   17  --   3.70989221E+02  1.73687098E+01  2.29435598E+00  7.75354878E+00
  9    9    9      Ge   32  --   1.03500941E+02  2.94764168E+01  5.86765980E-01  1.29936089E+01
  10   10   10     Ge   32  --   1.03552303E+02  3.01265105E+01  4.17028238E-01  1.30144022E+01
  11   11   11     Ge   32  --   1.03428360E+02  2.98338191E+01 -3.13689981E+00  1.29808576E+01
  12   12   12     Ge   32  --   1.04931600E+02  3.16495897E+01 -7.20080066E+00  1.29845155E+01
  13   13   13     Ge   32  --   1.07043845E+02  3.34372369E+01 -1.89012822E+01  1.29750461E+01
  14   14   14     Ge   32  --   1.05364474E+02  3.03331820E+01 -2.96445081E+00  1.29790585E+01
  15   15   15     Ge   32  --   1.06163341E+02  3.36409452E+01 -1.61878495E+00  1.29830394E+01
  16   16   16     Ge   32  --   1.06555731E+02  2.96696788E+01 -1.81405780E+00  1.29873000E+01
  17   17   17     Ge   32  --   1.06254321E+02  2.96975156E+01 -4.46510031E+00  1.29755583E+01
  18   18   18     Ge   32  --   1.05778756E+02  3.15959258E+01 -5.52530987E+00  1.29772229E+01
  19   19   19     Ge   32  --   1.06240327E+02  3.03255262E+01 -4.46211687E+00  1.29731661E+01
  20   20   20     Ge   32  --   1.07238920E+02  2.99026456E+01 -4.32267260E+00  1.29738357E+01
  21   21   21     Se   34  --   2.58484828E+02  3.30373330E+01  1.41908338E+01  6.60909920E+00
  22   22   22     Se   34  --   2.24600211E+02  3.43553669E+01 -4.04677858E-02  6.55836521E+00
  23   23   23     Se   34  --   2.53746125E+02  3.35868535E+01 -1.93055218E+00  6.63317646E+00
  24   24   24     Se   34  --   2.38555519E+02  3.35148147E+01  3.31379828E-01  6.66199027E+00
  25   25   25     Se   34  --   2.84023259E+02  3.30857348E+01  2.28762477E+00  6.60102365E+00
  26   26   26     Se   34  --   2.08385430E+02  3.31289300E+01 -1.92791036E+00  6.68433613E+00
  27   27   27     Se   34  --   2.22062636E+02  3.38994990E+01  1.01079242E+00  6.95254568E+00
  28   28   28     Se   34  --   2.04429846E+02  3.39482617E+01 -2.60262821E+00  6.94595091E+00
  29   29   29     Se   34  --   2.49875282E+02  3.39431801E+01 -2.50161676E-01  6.83418911E+00
  30   30   30     Se   34  --   3.10316488E+02  3.41751767E+01 -5.55741839E-01  6.81173678E+00
  31   31   31     Se   34  --   2.56670936E+02  3.33078894E+01  8.26227829E-01  6.82576516E+00
  32   32   32     Se   34  --   2.63155737E+02  3.35168449E+01  6.63639315E+00  6.90709133E+00
  33   33   33     Se   34  --   2.65309070E+02  3.34975505E+01  1.85443333E+00  6.87408331E+00
  34   34   34     Se   34  --   2.24659803E+02  3.36264344E+01  3.28248375E+00  6.86399569E+00
  35   35   35     Se   34  --   2.35299127E+02  3.38516557E+01  3.12285174E+00  6.88103596E+00
  36   36   36     Se   34  --   3.11507705E+02  3.35826264E+01  3.88834405E+00  6.88043699E+00
  37   37   37     Se   34  --   2.95696656E+02  3.89402154E+01 -1.06466231E+00  6.89241885E+00
  38   38   38     Se   34  --   2.46102712E+02  6.24171295E+01 -3.85300112E+01  6.90770412E+00
  39   39   39     Se   34  --   2.25932100E+02  3.33341719E+01  2.68886294E+00  6.61296014E+00
  40   40   40     Se   34  --   3.12321004E+02  3.57071726E+01  1.20377894E+00  6.60642031E+00
  41   41   41     Se   34  --   2.03168880E+02  3.31207963E+01  1.60225549E+00  6.60357635E+00
  42   42   42     Se   34  --   2.45733072E+02  3.42212227E+01 -1.21487843E+01  6.65557993E+00
  43   43   43     Se   34  --   2.37917219E+02  3.35455955E+01  1.73796622E+00  6.55856239E+00
  44   44   44     Se   34  --   2.99607929E+02  3.35467810E+01  2.02472781E+00  6.63021454E+00
  45   45   45     Se   34  --   2.89154373E+02  3.83768101E+01  9.27732305E-01  6.85669827E+00
  46   46   46     Se   34  --   3.06504867E+02  3.35218438E+01 -1.09861319E+00  6.85350301E+00
  47   47   47     Se   34  --   3.28834534E+02  3.34984609E+01  8.26535637E-02  6.80364376E+00
  48   48   48     Se   34  --   2.79651122E+02  3.37428991E+01 -7.59473995E-01  6.83343621E+00
  49   49   49     Se   34  --   3.16642529E+02  3.32668027E+01  8.49362182E+00  6.80422733E+00
  50   50   50     Se   34  --   3.28708241E+02  3.55531543E+01  2.05988051E+00  6.79922943E+00
  51   51   51     Se   34  --   2.94116193E+02  3.36477332E+01  1.40674419E+01  6.85043030E+00
  52   52   52     Se   34  --   3.04918815E+02  3.45337470E+01  6.42414088E+00  6.85295553E+00
  53   53   53     Se   34  --   3.13769336E+02  3.33740222E+01  1.53377022E-01  6.87045381E+00
  54   54   54     Se   34  --   2.52526768E+02  3.34512175E+01  5.36958109E+00  6.86621337E+00
  55   55   55     Se   34  --   3.07685438E+02  3.38999017E+01 -6.59343118E-01  6.80399939E+00
  56   56   56     Se   34  --   3.18617571E+02  3.33947438E+01  4.90548857E-01  6.79894525E+00
  57   57   57     Y    39  --   1.03411022E+02  3.69306775E+01 -2.45600769E+00  9.05017820E+00
  58   58   58     Y    39  --   1.02622121E+02  3.57473960E+01 -1.25340076E-01  9.05003569E+00
  59   59   59     Y    39  --   1.03838059E+02  4.47537156E+01 -1.70280612E+00  9.04712814E+00
  60   60   60     Y    39  --   1.04024939E+02  3.55947642E+01 -2.92383180E+00  9.04847441E+00
  61   61   61     La   57  --   1.45785279E+02  5.24200189E+01 -2.57769225E+00  9.13246702E+00
  62   62   62     La   57  --   1.48647898E+02  5.34399821E+01 -4.58967936E-01  8.94636208E+00
  63   63   63     La   57  --   1.46522778E+02  5.39274757E+01  1.52366872E+00  9.13297223E+00
  64   64   64     La   57  --   1.42856687E+02  5.30057333E+01  6.85219697E-01  9.15992419E+00
  65    --   --    ??   --  --   3.15746627E+00  3.95524445E-05  1.52668912E-01  3.80383369E-05
  66    --   --    ??   --  --   2.89973269E+00  4.07342112E-05  1.24833519E-03  3.77264446E-05
  67    --   --    ??   --  --   4.61560301E+00  2.23491035E-05 -5.40504464E-04  2.11534738E-05
  68    --   --    ??   --  --   4.25985118E+00  2.48479585E-05  9.14390895E-02  2.31023200E-05
  69    --   --    ??   --  --   7.20365840E+00  2.76986730E-05 -1.15748116E-01  2.76004704E-05
  70    --   --    ??   --  --   4.89834644E+00  1.61323136E-05 -4.55911948E-04  1.64958939E-05
  71    --   --    ??   --  --   8.49213468E+00  2.05549823E-05 -2.42858085E-01  2.12306226E-05
  72    --   --    ??   --  --   4.97043422E+00  1.69500664E-05  3.23433604E-04  1.65782967E-05
  73    --   --    ??   --  --   2.45113544E+00  8.90834958E-06  1.30117824E-06  8.58496219E-06
  74    --   --    ??   --  --   2.71763753E+00  7.10972499E-06  2.62544364E-04  7.38020357E-06
  75    --   --    ??   --  --   1.33023729E+00  1.49752237E-06  1.47011765E-01  1.56192428E-06
  76    --   --    ??   --  --   7.17165912E-01  7.80753780E-07  6.15559399E-02  7.15999448E-07
  77    --   --    ??   --  --   9.20622797E-01  8.63293591E-07 -7.86473209E-03  8.94375954E-07
  78    --   --    ??   --  --   6.59670119E-01  7.72755066E-07  1.47381404E-02  8.27767226E-07
  79    --   --    ??   --  --   8.13676842E-01  7.83513848E-07  3.29977401E-02  7.52736174E-07
  80    --   --    ??   --  --   6.48093527E-01  5.08636674E-07 -4.45967562E-03  5.62280268E-07
------------------------------------------------------------------------------------------------
  Sum                            1.34348820E+04  2.06841534E+03 -1.55823757E-11  5.12000000E+02
```

The error bar is the root of the sum of the squares of the two changes in each element's mean. It covers the settings and the choice between these two functionals, and not the choice of how to divide space.

| Element | First run (e) | Lighter settings (e) | HSE06 (e) | ± |
| --- | --- | --- | --- | --- |
| Li | +0.907 | +0.907 | +0.901 | 0.006 |
| La | +1.871 | +1.875 | +1.907 | 0.032 |
| Y | +1.934 | +1.935 | +1.951 | 0.016 |
| Ge | +0.974 | +0.972 | +1.017 | 0.045 |
| Se | -0.758 | -0.758 | -0.777 | 0.019 |
| Cl | -0.809 | -0.808 | -0.813 | 0.005 |

Hirshfeld's rule divides space otherwise. It shares the density at each point among the atoms in proportion to their free, neutral densities, and usually gives smaller charges. Here it was applied to the smooth valence density of the first run.

```
* Integrated atomic properties
# Integrable properties 1 to 4
# Id   cp   ncp   Name  Z   mult     Volume            Pop             Lap          electrons
  1    1    1      Li   3   --   2.16464791E+02  2.82848155E+00  1.48754459E+00  2.81084525E+00
  2    2    2      Li   3   --   1.79758008E+02  2.86426717E+00  1.55648300E+00  2.84708749E+00
  3    3    3      Li   3   --   1.09139795E+02  2.91668558E+00  1.34975669E+00  2.88684876E+00
  4    4    4      Li   3   --   3.61325801E+02  2.76255037E+00  1.30682299E+00  2.74742848E+00
  5    5    5      Cl   17  --   1.75979780E+02  1.72591196E+01 -1.26048831E+00  7.27051948E+00
  6    6    6      Cl   17  --   1.73466237E+02  1.68768081E+01 -1.37377152E+00  7.19433826E+00
  7    7    7      Cl   17  --   1.97507613E+02  1.71153924E+01 -1.32834720E+00  7.19464282E+00
  8    8    8      Cl   17  --   2.33537399E+02  1.70050627E+01 -1.19937294E+00  7.21173502E+00
  9    9    9      Ge   32  --   1.44518092E+02  3.42160259E+01  6.04778941E-01  1.36911041E+01
  10   10   10     Ge   32  --   1.48627434E+02  3.36353613E+01  5.76665853E-01  1.37041726E+01
  11   11   11     Ge   32  --   1.46854229E+02  3.05595218E+01  6.27636818E-01  1.36879089E+01
  12   12   12     Ge   32  --   1.55146337E+02  3.16933055E+01  6.25292528E-01  1.36860303E+01
  13   13   13     Ge   32  --   1.73378879E+02  3.26907606E+01  6.48016126E-01  1.36826841E+01
  14   14   14     Ge   32  --   1.50723682E+02  3.12816862E+01  6.26333916E-01  1.36848188E+01
  15   15   15     Ge   32  --   1.78793883E+02  3.13941712E+01  6.80149535E-01  1.36881731E+01
  16   16   16     Ge   32  --   1.70195591E+02  3.05541291E+01  7.35899998E-01  1.36908728E+01
  17   17   17     Ge   32  --   1.81550365E+02  3.14773400E+01  6.90524637E-01  1.36877553E+01
  18   18   18     Ge   32  --   1.69906379E+02  3.25160868E+01  6.59024222E-01  1.36893792E+01
  19   19   19     Ge   32  --   1.60779411E+02  3.13730555E+01  6.55967145E-01  1.36867296E+01
  20   20   20     Ge   32  --   1.83630223E+02  3.32211573E+01  6.38154838E-01  1.36828187E+01
  21   21   21     Se   34  --   2.26093295E+02  3.27823340E+01 -6.86173328E-01  6.07856585E+00
  22   22   22     Se   34  --   1.86342137E+02  3.29389998E+01 -6.21171777E-01  6.08164342E+00
  23   23   23     Se   34  --   2.21964040E+02  3.35974137E+01 -7.40563988E-01  6.08325945E+00
  24   24   24     Se   34  --   1.93758433E+02  3.29857755E+01 -7.84438165E-01  6.08961395E+00
  25   25   25     Se   34  --   2.41666271E+02  3.29321464E+01 -6.87234322E-01  6.08070871E+00
  26   26   26     Se   34  --   1.70305710E+02  3.26160948E+01 -8.49933900E-01  6.08026901E+00
  27   27   27     Se   34  --   1.72072021E+02  3.32674678E+01 -1.13630412E+00  6.19501668E+00
  28   28   28     Se   34  --   1.61884166E+02  3.36558892E+01 -1.12639467E+00  6.19292245E+00
  29   29   29     Se   34  --   1.90910453E+02  3.33614829E+01 -9.75907947E-01  6.20196770E+00
  30   30   30     Se   34  --   2.38633716E+02  4.38555863E+01 -1.02849274E+00  6.20515747E+00
  31   31   31     Se   34  --   2.05825699E+02  3.29991959E+01 -8.55097427E-01  6.22581318E+00
  32   32   32     Se   34  --   1.92935080E+02  3.29903186E+01 -1.04109512E+00  6.21452902E+00
  33   33   33     Se   34  --   2.11345072E+02  3.30692133E+01 -9.37002153E-01  6.20981533E+00
  34   34   34     Se   34  --   1.80114569E+02  3.39555116E+01 -9.50660136E-01  6.19864030E+00
  35   35   35     Se   34  --   1.81160020E+02  3.33205660E+01 -9.68058170E-01  6.20174062E+00
  36   36   36     Se   34  --   2.36295852E+02  3.30239835E+01 -9.23192301E-01  6.21436020E+00
  37   37   37     Se   34  --   2.06017675E+02  3.29395202E+01 -1.01238601E+00  6.22013923E+00
  38   38   38     Se   34  --   1.84153470E+02  3.38077387E+01 -1.04204338E+00  6.21822932E+00
  39   39   39     Se   34  --   1.97390158E+02  3.29255139E+01 -6.84306987E-01  6.07698892E+00
  40   40   40     Se   34  --   2.64180038E+02  3.31788780E+01 -6.89732169E-01  6.09028135E+00
  41   41   41     Se   34  --   1.75136881E+02  3.27082946E+01 -6.55643784E-01  6.08606909E+00
  42   42   42     Se   34  --   2.09310995E+02  3.39815700E+01 -7.75697719E-01  6.08704036E+00
  43   43   43     Se   34  --   2.05343695E+02  3.29153193E+01 -6.29432233E-01  6.06736457E+00
  44   44   44     Se   34  --   2.53826779E+02  3.39845554E+01 -7.14798378E-01  6.08759376E+00
  45   45   45     Se   34  --   2.28434928E+02  3.36236321E+01 -9.25425565E-01  6.20627326E+00
  46   46   46     Se   34  --   2.41163085E+02  3.29272421E+01 -9.17968352E-01  6.20658471E+00
  47   47   47     Se   34  --   2.60353685E+02  3.33996754E+01 -9.04494312E-01  6.20233021E+00
  48   48   48     Se   34  --   2.06209696E+02  3.33278998E+01 -9.65232845E-01  6.20601763E+00
  49   49   49     Se   34  --   2.44160816E+02  3.29102647E+01 -9.10706412E-01  6.19975100E+00
  50   50   50     Se   34  --   2.58841805E+02  3.30425136E+01 -9.01190270E-01  6.19918751E+00
  51   51   51     Se   34  --   2.29838761E+02  3.55094073E+01 -9.42358178E-01  6.20690862E+00
  52   52   52     Se   34  --   2.43332415E+02  3.39723088E+01 -9.20161285E-01  6.20906171E+00
  53   53   53     Se   34  --   2.58189435E+02  3.57395629E+01 -9.41878708E-01  6.20988551E+00
  54   54   54     Se   34  --   2.01164839E+02  3.27467466E+01 -9.22718786E-01  6.20226189E+00
  55   55   55     Se   34  --   2.29427678E+02  3.33811443E+01 -9.17897111E-01  6.20371458E+00
  56   56   56     Se   34  --   2.50825712E+02  3.28151234E+01 -9.09937648E-01  6.20341672E+00
  57   57   57     Y    39  --   2.07712817E+02  3.72374297E+01  2.69475534E+00  1.06808231E+01
  58   58   58     Y    39  --   1.96705751E+02  3.78715791E+01  2.69616784E+00  1.06951666E+01
  59   59   59     Y    39  --   2.15979138E+02  3.77827316E+01  2.68915355E+00  1.06807705E+01
  60   60   60     Y    39  --   2.24784331E+02  3.76915406E+01  2.69659537E+00  1.06859377E+01
  61   61   61     La   57  --   2.64641143E+02  5.53818194E+01  3.02066057E+00  1.07496212E+01
  62   62   62     La   57  --   3.90095629E+02  5.48258024E+01  3.47424073E+00  1.06017837E+01
  63   63   63     La   57  --   2.80576870E+02  5.51598409E+01  2.99172799E+00  1.07505979E+01
  64   64   64     La   57  --   2.84493341E+02  5.54224559E+01  3.02535715E+00  1.07862836E+01
------------------------------------------------------------------------------------------------
  Sum                            1.34348820E+04  2.04680306E+03 -5.17207166E-10  5.12000001E+02
```

critic2 took 100.3 s, reading the grids included, with 16 threads (AMD EPYC).

| Element | Valence | Mean N | Hirshfeld charge (e) | Bader charge (e) |
| --- | --- | --- | --- | --- |
| Li | 3 | 2.823 | +0.177 | +0.907 |
| La | 11 | 10.722 | +0.278 | +1.871 |
| Y | 11 | 10.686 | +0.314 | +1.934 |
| Ge | 14 | 13.689 | +0.311 | +0.974 |
| Se | 6 | 6.165 | -0.165 | -0.758 |
| Cl | 7 | 7.218 | -0.218 | -0.809 |

The nominal charges are oxidation states that were assumed with the composition, and not calculated, so they need not be this structure's. Against them the mean Bader charges are Li +0.91 for +1 (91%), La +1.87 for +3 (62%), Y +1.93 for +3 (64%), Ge +0.97 for +4 (24%), Se -0.76 for -2 (38%) and Cl -0.81 for -1 (81%).

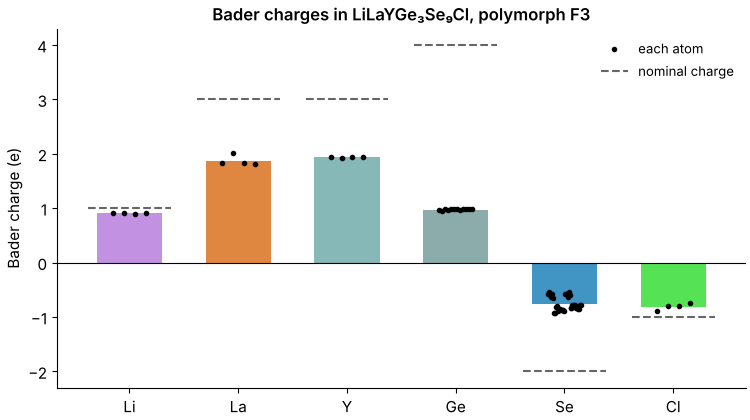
The Bader charge of each atom (dots) and each element's mean (bars), with the assumed nominal charges (dashed).

Neighbours are pairs with no third atom in the sphere that they span, and within 1.2 times either atom's nearest distance, with each distance scaled by the two covalent radii. A contact with under a fifth of the density of the densest one between the same elements is left out, as is one whose line dips twice. Along each pair's straight line the density of all electrons was interpolated, and its least value found. That lies close to the bond critical point of an unbent bond. It is low where closed shells touch, and higher where electrons are shared. Its place divides the distance into two radii.

| Pair | Distance (Å) | In the cell | Least density (e/Å³) | First radius (Å) | Second radius (Å) |
| --- | --- | --- | --- | --- | --- |
| Ge11–Se11 | 2.281 | 1 | 0.683 | 1.07 | 1.21 |
| Ge3–Se18 | 2.300 | 1 | 0.665 | 1.08 | 1.22 |
| Ge6–Se12 | 2.302 | 1 | 0.664 | 1.08 | 1.22 |
| Ge4–Se17 | 2.303 | 1 | 0.663 | 1.08 | 1.22 |
| Ge12–Se30 | 2.307 | 1 | 0.661 | 1.08 | 1.22 |
| Ge5–Se29 | 2.308 | 1 | 0.659 | 1.08 | 1.22 |
| Ge1–Se9 | 2.309 | 1 | 0.657 | 1.09 | 1.22 |
| Ge7–Se27 | 2.311 | 1 | 0.659 | 1.09 | 1.22 |
| Ge2–Se28 | 2.312 | 1 | 0.652 | 1.09 | 1.23 |
| Ge9–Se36 | 2.312 | 1 | 0.653 | 1.09 | 1.23 |
| Ge10–Se35 | 2.312 | 1 | 0.653 | 1.09 | 1.23 |
| Ge8–Se10 | 2.313 | 1 | 0.657 | 1.09 | 1.23 |
| Ge6–Se14 | 2.320 | 1 | 0.651 | 1.07 | 1.25 |
| Ge3–Se15 | 2.321 | 1 | 0.650 | 1.09 | 1.23 |
| Ge4–Se34 | 2.321 | 1 | 0.649 | 1.07 | 1.25 |
| Ge5–Se31 | 2.330 | 1 | 0.640 | 1.10 | 1.23 |
| Ge12–Se32 | 2.331 | 1 | 0.639 | 1.10 | 1.24 |
| Ge9–Se33 | 2.333 | 1 | 0.638 | 1.10 | 1.24 |
| Ge11–Se13 | 2.333 | 1 | 0.637 | 1.10 | 1.24 |
| Ge10–Se16 | 2.334 | 1 | 0.637 | 1.07 | 1.26 |
| Ge7–Se26 | 2.339 | 1 | 0.627 | 1.08 | 1.26 |
| Ge8–Se25 | 2.342 | 1 | 0.624 | 1.08 | 1.26 |
| Ge2–Se7 | 2.366 | 1 | 0.602 | 1.09 | 1.28 |
| Ge1–Se8 | 2.372 | 1 | 0.595 | 1.09 | 1.28 |
| Ge2–Se2 | 2.417 | 1 | 0.566 | 1.11 | 1.31 |
| Ge2–Se5 | 2.424 | 1 | 0.551 | 1.12 | 1.31 |
| Ge1–Se23 | 2.429 | 1 | 0.549 | 1.12 | 1.31 |
| Ge6–Se21 | 2.430 | 1 | 0.549 | 1.12 | 1.31 |
| Ge1–Se2 | 2.435 | 1 | 0.546 | 1.12 | 1.31 |
| Ge11–Se21 | 2.437 | 1 | 0.543 | 1.12 | 1.32 |
| Ge3–Se6 | 2.441 | 1 | 0.538 | 1.12 | 1.32 |
| Ge3–Se19 | 2.445 | 1 | 0.535 | 1.12 | 1.32 |
| Ge4–Se1 | 2.446 | 1 | 0.535 | 1.13 | 1.32 |
| Ge10–Se19 | 2.448 | 1 | 0.534 | 1.13 | 1.32 |
| Ge7–Se20 | 2.452 | 1 | 0.529 | 1.13 | 1.32 |
| Ge9–Se1 | 2.452 | 1 | 0.531 | 1.13 | 1.32 |
| Ge12–Se22 | 2.452 | 1 | 0.529 | 1.13 | 1.32 |
| Ge5–Se3 | 2.453 | 1 | 0.529 | 1.13 | 1.32 |
| Ge10–Se24 | 2.454 | 1 | 0.528 | 1.13 | 1.33 |
| Ge6–Se4 | 2.458 | 1 | 0.521 | 1.11 | 1.35 |
| Ge8–Se20 | 2.458 | 1 | 0.524 | 1.13 | 1.33 |
| Ge9–Se24 | 2.460 | 1 | 0.522 | 1.13 | 1.33 |
| Ge12–Se3 | 2.460 | 1 | 0.521 | 1.13 | 1.33 |
| Ge8–Se23 | 2.461 | 1 | 0.524 | 1.13 | 1.33 |
| Ge7–Se5 | 2.464 | 1 | 0.520 | 1.13 | 1.33 |
| Ge5–Se4 | 2.465 | 1 | 0.518 | 1.11 | 1.36 |
| Ge11–Se22 | 2.470 | 1 | 0.511 | 1.11 | 1.36 |
| Ge4–Se6 | 2.485 | 1 | 0.498 | 1.12 | 1.37 |
| La2–Cl4 | 2.683 | 1 | 0.395 | 1.34 | 1.34 |
| La2–Cl3 | 2.804 | 1 | 0.305 | 1.40 | 1.40 |
| La2–Cl2 | 2.815 | 1 | 0.295 | 1.41 | 1.41 |
| Y1–Se15 | 2.872 | 1 | 0.270 | 1.32 | 1.55 |
| Y3–Se34 | 2.882 | 1 | 0.265 | 1.33 | 1.56 |
| Y2–Se14 | 2.885 | 1 | 0.265 | 1.33 | 1.56 |
| Y3–Se33 | 2.889 | 1 | 0.263 | 1.33 | 1.56 |
| Y1–Se16 | 2.894 | 1 | 0.260 | 1.33 | 1.56 |
| Y2–Se13 | 2.900 | 1 | 0.259 | 1.33 | 1.57 |
| Y4–Se33 | 2.901 | 1 | 0.256 | 1.33 | 1.57 |
| Y4–Se16 | 2.901 | 1 | 0.256 | 1.33 | 1.57 |
| Y1–Se25 | 2.905 | 1 | 0.250 | 1.34 | 1.57 |
| Y1–Se31 | 2.909 | 1 | 0.251 | 1.34 | 1.57 |
| Y1–Se14 | 2.910 | 1 | 0.249 | 1.34 | 1.57 |
| Y2–Se34 | 2.910 | 1 | 0.248 | 1.34 | 1.57 |
| Y3–Se32 | 2.913 | 1 | 0.250 | 1.34 | 1.57 |
| Y4–Se32 | 2.915 | 1 | 0.248 | 1.34 | 1.57 |
| Y2–Se15 | 2.917 | 1 | 0.243 | 1.34 | 1.58 |
| Y4–Se31 | 2.922 | 1 | 0.244 | 1.34 | 1.58 |
| Y3–Se26 | 2.923 | 1 | 0.241 | 1.34 | 1.58 |
| Y4–Se26 | 2.929 | 1 | 0.238 | 1.35 | 1.58 |
| Y3–Se13 | 2.938 | 1 | 0.238 | 1.35 | 1.59 |
| Y1–Se8 | 2.940 | 1 | 0.217 | 1.35 | 1.59 |
| Y4–Se25 | 2.947 | 1 | 0.230 | 1.36 | 1.59 |
| Y3–Se7 | 2.958 | 1 | 0.210 | 1.36 | 1.60 |
| Y2–Se8 | 2.967 | 1 | 0.221 | 1.36 | 1.60 |
| Y2–Se7 | 2.983 | 1 | 0.214 | 1.37 | 1.61 |
| Y2–Se21 | 3.185 | 1 | 0.143 | 1.43 | 1.75 |
| Y4–Se24 | 3.248 | 1 | 0.127 | 1.46 | 1.79 |
| Y1–Se19 | 3.254 | 1 | 0.125 | 1.46 | 1.79 |
| Y3–Se1 | 3.268 | 1 | 0.122 | 1.47 | 1.80 |
| Y2–Se6 | 3.555 | 1 | 0.066 | 1.56 | 1.99 |
| La3–Se11 | 2.990 | 1 | 0.281 | 1.47 | 1.52 |
| La1–Se18 | 3.025 | 1 | 0.249 | 1.48 | 1.54 |
| La4–Se27 | 3.035 | 1 | 0.255 | 1.49 | 1.55 |
| La4–Se30 | 3.042 | 1 | 0.253 | 1.49 | 1.55 |
| La4–Se10 | 3.047 | 1 | 0.248 | 1.49 | 1.55 |
| La1–Se9 | 3.048 | 1 | 0.235 | 1.49 | 1.55 |
| La4–Se29 | 3.058 | 1 | 0.245 | 1.50 | 1.56 |
| La4–Se35 | 3.069 | 1 | 0.236 | 1.50 | 1.57 |
| La4–Se36 | 3.070 | 1 | 0.236 | 1.50 | 1.57 |
| La1–Se10 | 3.074 | 1 | 0.239 | 1.51 | 1.57 |
| La3–Se28 | 3.077 | 1 | 0.219 | 1.51 | 1.57 |
| La3–Se27 | 3.084 | 1 | 0.233 | 1.51 | 1.57 |
| La1–Se12 | 3.092 | 1 | 0.223 | 1.52 | 1.58 |
| La3–Se17 | 3.096 | 1 | 0.218 | 1.52 | 1.58 |
| La1–Se29 | 3.097 | 1 | 0.230 | 1.52 | 1.58 |
| La3–Se30 | 3.113 | 1 | 0.222 | 1.53 | 1.59 |
| La1–Se35 | 3.129 | 1 | 0.212 | 1.53 | 1.60 |
| La3–Se36 | 3.136 | 1 | 0.208 | 1.54 | 1.60 |
| La2–Se28 | 3.159 | 1 | 0.192 | 1.55 | 1.61 |
| La2–Se8 | 3.212 | 1 | 0.170 | 1.57 | 1.64 |
| La2–Se9 | 3.240 | 1 | 0.164 | 1.59 | 1.65 |
| La2–Se7 | 3.274 | 1 | 0.150 | 1.57 | 1.70 |
| La1–Se4 | 3.312 | 1 | 0.147 | 1.59 | 1.72 |
| La3–Se5 | 3.369 | 1 | 0.135 | 1.62 | 1.75 |
| La3–Se22 | 3.375 | 1 | 0.128 | 1.62 | 1.76 |
| La4–Se3 | 3.388 | 1 | 0.125 | 1.63 | 1.76 |
| La4–Se20 | 3.390 | 1 | 0.128 | 1.63 | 1.76 |
| La1–Se23 | 3.446 | 1 | 0.116 | 1.65 | 1.79 |
| Li4–Cl1 | 2.258 | 1 | 0.170 | 0.77 | 1.49 |
| Li4–Cl3 | 2.300 | 1 | 0.150 | 0.78 | 1.52 |
| Li4–Cl2 | 2.335 | 1 | 0.139 | 0.79 | 1.54 |
| Li1–Cl1 | 2.348 | 1 | 0.137 | 0.77 | 1.57 |
| Li2–Cl1 | 2.371 | 1 | 0.127 | 0.81 | 1.56 |
| Li2–Cl4 | 2.405 | 1 | 0.116 | 0.79 | 1.61 |
| Li2–Cl3 | 2.455 | 1 | 0.102 | 0.81 | 1.64 |
| Li1–Cl2 | 2.650 | 1 | 0.063 | 0.87 | 1.78 |
| Y1–Y4 | 3.808 | 1 | 0.073 | 1.90 | 1.90 |
| Y3–Y4 | 3.816 | 1 | 0.074 | 1.91 | 1.91 |
| Y2–Y3 | 3.845 | 1 | 0.073 | 1.92 | 1.92 |
| Y1–Y2 | 3.876 | 1 | 0.074 | 1.94 | 1.94 |
| Li3–Se11 | 2.614 | 1 | 0.102 | 0.84 | 1.78 |
| Li3–Se12 | 2.695 | 1 | 0.086 | 0.86 | 1.83 |
| Li3–Se18 | 2.733 | 1 | 0.084 | 0.87 | 1.86 |
| Li3–Se17 | 2.773 | 1 | 0.077 | 0.89 | 1.89 |
| Li1–Se18 | 2.792 | 1 | 0.065 | 0.89 | 1.90 |
| Li2–Se12 | 2.818 | 1 | 0.061 | 0.90 | 1.92 |
| Li1–Se17 | 2.898 | 1 | 0.054 | 0.93 | 1.97 |
| Li3–Se6 | 3.010 | 1 | 0.043 | 0.96 | 2.05 |
| La1–La4 | 4.034 | 1 | 0.057 | 2.02 | 2.02 |
| La3–La4 | 4.047 | 1 | 0.057 | 2.02 | 2.02 |
| Li4–La2 | 3.623 | 1 | 0.071 | 0.98 | 2.64 |
| Li3–La1 | 3.797 | 1 | 0.045 | 1.06 | 2.73 |
| Li3–La3 | 3.873 | 1 | 0.050 | 1.05 | 2.83 |

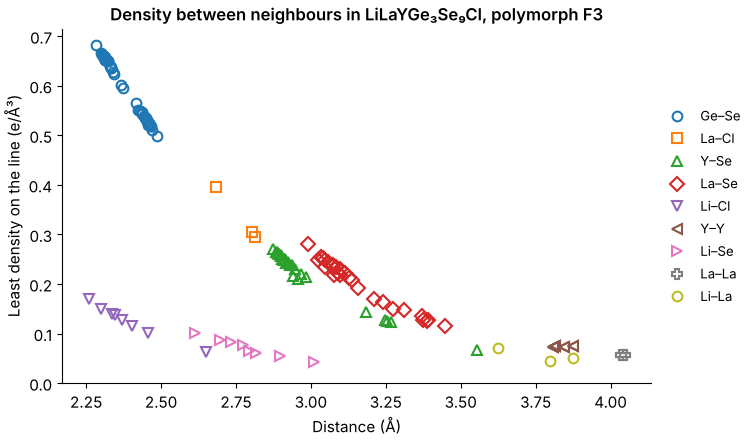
The least electron density on the straight line between each pair of neighbours, against their distance.

This is the density in e/Å³ along the densest contact of each pair of elements, against the share of the way from the first atom to the second.

| Share | Ge–Se, 2.28 Å | La–Cl, 2.68 Å | Y–Se, 2.87 Å | La–Se, 2.99 Å | Li–Cl, 2.26 Å | Y–Y, 3.88 Å | Li–Se, 2.61 Å | La–La, 4.03 Å | Li–La, 3.62 Å |
| --- | --- | --- | --- | --- | --- | --- | --- | --- | --- |
| 0.15 | 32.5 | 26.3 | 8.45 | 16.6 | 2.56 | 3.73 | 1.53 | 4.28 | 0.384 |
| 0.20 | 10.4 | 7.1 | 3.87 | 4.44 | 0.882 | 1.62 | 0.466 | 1.75 | 0.109 |
| 0.25 | 3.49 | 2.95 | 2.18 | 2.19 | 0.351 | 0.588 | 0.173 | 0.78 | 0.072 |
| 0.30 | 1.5 | 1.75 | 1.11 | 1.27 | 0.192 | 0.22 | 0.105 | 0.32 | 0.072 |
| 0.35 | 0.911 | 1.07 | 0.57 | 0.731 | 0.172 | 0.11 | 0.108 | 0.139 | 0.076 |
| 0.40 | 0.732 | 0.669 | 0.341 | 0.436 | 0.211 | 0.0813 | 0.138 | 0.0786 | 0.0787 |
| 0.45 | 0.688 | 0.461 | 0.272 | 0.307 | 0.29 | 0.0752 | 0.188 | 0.0606 | 0.0795 |
| 0.50 | 0.694 | 0.395 | 0.286 | 0.281 | 0.413 | 0.0743 | 0.264 | 0.0568 | 0.0815 |
| 0.55 | 0.753 | 0.436 | 0.354 | 0.323 | 0.594 | 0.0753 | 0.374 | 0.0609 | 0.0927 |
| 0.60 | 0.861 | 0.575 | 0.472 | 0.42 | 0.851 | 0.0816 | 0.533 | 0.0797 | 0.133 |
| 0.65 | 1.04 | 0.822 | 0.652 | 0.583 | 1.19 | 0.11 | 0.757 | 0.141 | 0.253 |
| 0.70 | 1.47 | 1.19 | 0.913 | 0.829 | 1.6 | 0.221 | 1.09 | 0.326 | 0.555 |
| 0.75 | 2.9 | 1.66 | 1.36 | 1.23 | 1.99 | 0.59 | 1.78 | 0.791 | 1.19 |
| 0.80 | 8.8 | 2.12 | 2.9 | 2.45 | 2.75 | 1.62 | 4.49 | 1.76 | 2.39 |
| 0.85 | 32.1 | 3.96 | 11.7 | 9.61 | 8.51 | 3.73 | 18.2 | 4.29 | 6.73 |

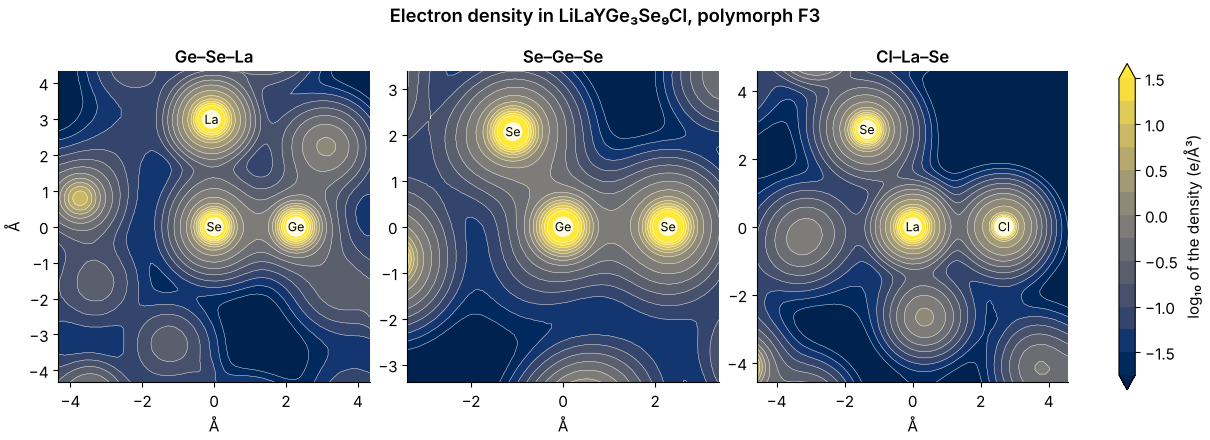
The density of all electrons in planes through Ge–Se–La, Se–Ge–Se and Cl–La–Se, with contours a quarter of a decade apart. Atoms within 0.35 Å of a plane are labelled.

The electron localisation function, ELF, is near 1 where electrons pair, 0.5 in a uniform gas, and near 0 between closed shells. It was found from the smooth valence orbitals on a grid of 80×80×96 points, so it is only qualitative near a nucleus, and means nothing inside the cores. These are its values along the same lines.

| Share | Ge–Se | La–Cl | Y–Se | La–Se | Li–Cl | Y–Y | Li–Se | La–La | Li–La |
| --- | --- | --- | --- | --- | --- | --- | --- | --- | --- |
| 0.25 | 0.16 | 0.86 | 0.68 | 0.88 | 0.21 | 0.42 | 0.00 | 0.77 | 0.02 |
| 0.30 | 0.29 | 0.86 | 0.59 | 0.85 | 0.00 | 0.13 | 0.02 | 0.42 | 0.04 |
| 0.35 | 0.39 | 0.77 | 0.40 | 0.71 | 0.07 | 0.04 | 0.10 | 0.10 | 0.06 |
| 0.40 | 0.51 | 0.55 | 0.22 | 0.43 | 0.29 | 0.04 | 0.46 | 0.04 | 0.06 |
| 0.45 | 0.65 | 0.31 | 0.21 | 0.27 | 0.66 | 0.07 | 0.77 | 0.04 | 0.06 |
| 0.50 | 0.75 | 0.27 | 0.45 | 0.34 | 0.81 | 0.08 | 0.86 | 0.04 | 0.05 |
| 0.55 | 0.78 | 0.43 | 0.74 | 0.58 | 0.85 | 0.07 | 0.89 | 0.04 | 0.04 |
| 0.60 | 0.78 | 0.68 | 0.86 | 0.79 | 0.88 | 0.04 | 0.91 | 0.04 | 0.07 |
| 0.65 | 0.75 | 0.81 | 0.89 | 0.87 | 0.88 | 0.04 | 0.91 | 0.11 | 0.26 |
| 0.70 | 0.70 | 0.86 | 0.90 | 0.89 | 0.86 | 0.13 | 0.90 | 0.44 | 0.66 |
| 0.75 | 0.62 | 0.85 | 0.88 | 0.88 | 0.82 | 0.42 | 0.88 | 0.78 | 0.85 |

| Pair | Mean ELF where the density is least |
| --- | --- |
| Ge–Se | 0.70 |
| La–Cl | 0.23 |
| Y–Se | 0.20 |
| La–Se | 0.22 |
| Li–Cl | 0.03 |
| Y–Y | 0.08 |
| Li–Se | 0.02 |
| La–La | 0.04 |
| Li–La | 0.03 |

Its maxima above 0.6 that lie over 0.45 Å from every nucleus mark bonding pairs, lone pairs, or the closed outer shell of an anion or a cation. One this close to a heavy atom can lie inside its core. In a void with almost no density the function is unreliable. Those over 0.5 Å beyond the nearest atom's covalent radius aren't listed. This is the highest beside each site.

| Nearest site | ELF | Fractional position | Distance (Å) | Next nearest | Its distance (Å) |
| --- | --- | --- | --- | --- | --- |
| Se23 | 0.94 | 0.362 0.025 0.677 | 0.90 | Ge8 | 2.82 |
| Se2 | 0.94 | 0.412 0.075 0.417 | 0.88 | Ge2 | 2.74 |
| Se21 | 0.94 | 0.612 0.638 0.427 | 0.83 | Ge6 | 2.82 |
| Se5 | 0.94 | 0.362 0.025 0.177 | 0.93 | Ge2 | 2.86 |
| Se20 | 0.94 | 0.362 0.025 0.917 | 0.92 | Ge8 | 2.87 |
| Se24 | 0.94 | 0.025 0.350 0.927 | 0.92 | Ge9 | 2.92 |
| Se1 | 0.94 | 0.025 0.350 0.177 | 0.93 | Ge4 | 2.92 |
| Se19 | 0.94 | 0.025 0.350 0.677 | 0.91 | Ge10 | 2.90 |
| Se4 | 0.93 | 0.650 0.600 0.667 | 0.83 | Ge6 | 2.83 |
| Se26 | 0.93 | 0.775 0.150 0.052 | 0.93 | Ge7 | 2.74 |
| Se25 | 0.93 | 0.775 0.150 0.792 | 0.93 | Ge8 | 2.78 |
| Se3 | 0.93 | 0.662 0.612 0.927 | 0.88 | Ge12 | 2.89 |
| Se6 | 0.93 | 0.050 0.388 0.427 | 0.89 | Li3 | 2.42 |
| Se22 | 0.93 | 0.662 0.600 0.177 | 0.90 | Se34 | 2.90 |
| Se36 | 0.93 | 0.150 0.762 0.052 | 0.88 | Ge9 | 2.65 |
| Se31 | 0.93 | 0.400 0.212 0.792 | 0.94 | Ge5 | 2.75 |
| Se35 | 0.93 | 0.150 0.762 0.792 | 0.88 | Ge10 | 2.67 |
| Se32 | 0.93 | 0.400 0.212 0.042 | 0.94 | Ge12 | 2.76 |
| Se33 | 0.93 | 0.838 0.625 0.052 | 0.92 | Ge9 | 2.76 |
| Se34 | 0.93 | 0.825 0.612 0.292 | 0.83 | Ge4 | 2.74 |
| Se13 | 0.93 | 0.400 0.212 0.271 | 0.86 | Ge11 | 2.73 |
| Se15 | 0.93 | 0.825 0.612 0.552 | 0.86 | Ge3 | 2.76 |
| Se16 | 0.93 | 0.838 0.625 0.802 | 0.93 | Ge10 | 2.76 |
| Se27 | 0.93 | 0.638 0.838 0.052 | 0.86 | Ge7 | 2.77 |
| Se10 | 0.93 | 0.638 0.838 0.792 | 0.90 | Ge8 | 2.77 |
| Se14 | 0.93 | 0.400 0.212 0.562 | 0.85 | Ge6 | 2.67 |
| Se29 | 0.92 | 0.212 0.375 0.792 | 0.86 | Ge5 | 2.74 |
| Se30 | 0.92 | 0.212 0.375 0.052 | 0.92 | Ge12 | 2.75 |
| Se11 | 0.92 | 0.212 0.375 0.281 | 0.86 | Ge11 | 2.70 |
| Se18 | 0.92 | 0.138 0.750 0.510 | 0.96 | Li1 | 1.84 |
| Se17 | 0.92 | 0.150 0.762 0.333 | 0.91 | Li1 | 2.03 |
| Se7 | 0.92 | 0.775 0.150 0.302 | 0.95 | La2 | 2.63 |
| Se12 | 0.92 | 0.212 0.350 0.531 | 0.87 | Li2 | 1.96 |
| Se8 | 0.92 | 0.750 0.138 0.531 | 0.88 | La2 | 2.44 |
| Se28 | 0.92 | 0.650 0.862 0.260 | 0.94 | Ge2 | 2.70 |
| Se9 | 0.92 | 0.512 0.775 0.490 | 0.95 | Ge1 | 2.70 |
| La4 | 0.91 | 0.400 0.650 0.927 | 0.77 | Se3 | 2.63 |
| La1 | 0.91 | 0.362 0.738 0.656 | 0.82 | Se23 | 2.63 |
| La2 | 0.91 | 0.838 0.088 0.438 | 0.78 | Cl4 | 2.48 |
| La3 | 0.91 | 0.412 0.662 0.188 | 0.75 | Se22 | 2.63 |
| Cl3 | 0.90 | 0.925 0.112 0.625 | 0.76 | Li4 | 2.78 |
| Cl1 | 0.90 | 0.225 0.012 0.562 | 0.78 | Li4 | 2.74 |
| Cl2 | 0.90 | 0.812 0.762 0.438 | 0.79 | Se21 | 2.65 |
| Cl4 | 0.90 | 0.050 0.188 0.323 | 0.76 | Li2 | 2.84 |
| Y3 | 0.76 | 0.662 0.388 0.177 | 0.70 | Se34 | 2.63 |
| Y2 | 0.76 | 0.650 0.388 0.427 | 0.66 | Se21 | 2.54 |
| Y1 | 0.76 | 0.662 0.375 0.677 | 0.60 | Se31 | 2.69 |
| Y4 | 0.76 | 0.675 0.388 0.927 | 0.64 | Se33 | 2.60 |

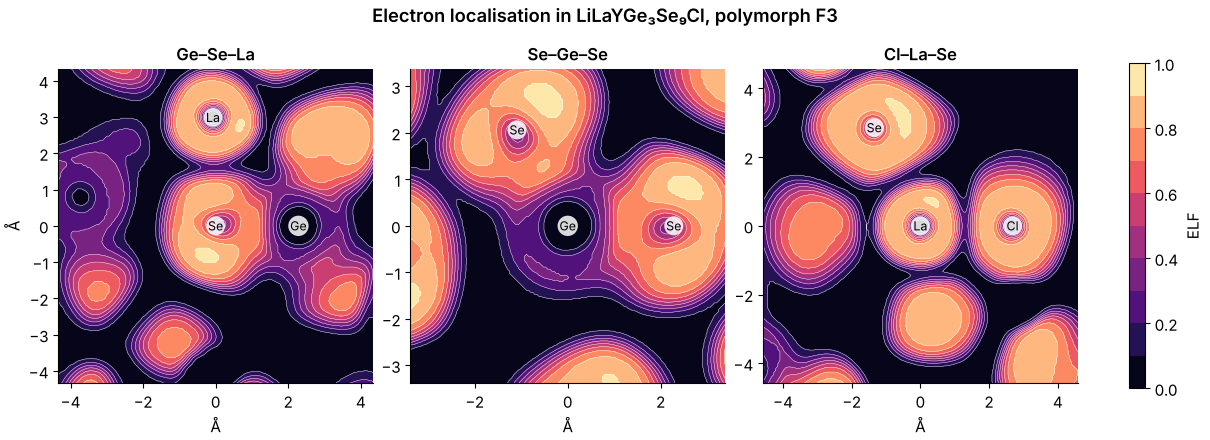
The electron localisation function of the valence electrons in planes through Ge–Se–La, Se–Ge–Se and Cl–La–Se. Atoms within 0.35 Å of a plane are labelled, and values inside their cores mean nothing. Any specks or ragged edges where the density is low are numerical noise.

VASP averages an electron's electrostatic energy in the smooth density over a small sphere round each nucleus. Between atoms of one element, a lower energy tends to bind the core electrons more tightly. It isn't a core level, which also feels exchange and correlation, and the true shape of the atom's own shells inside its sphere. So calculated core levels can split by more or less. These are VASP's values in eV, with the atoms in order of atomic number.

```
 average (electrostatic) potential at core
       1 -44.7272       2 -44.0944       3 -44.3537       4 -44.2601       5-151.4292
       6-151.9143       7-151.9802       8-151.6038       9 -38.9696      10 -38.9046
      11 -38.9054      12 -38.9153      13 -38.9284      14 -38.8505      15 -38.9124
      16 -38.8949      17 -38.9157      18 -38.9323      19 -38.7816      20 -38.8993
      21 -61.3060      22 -61.1789      23 -61.2576      24 -61.2894      25 -61.3450
      26 -61.2692      27 -60.8426      28 -60.8446      29 -60.4737      30 -60.4237
      31 -60.2105      32 -60.4318      33 -60.4893      34 -60.5180      35 -60.5844
      36 -60.5703      37 -60.4449      38 -60.4533      39 -61.3265      40 -61.2484
      41 -61.1805      42 -61.2259      43 -61.3391      44 -61.2973      45 -60.6211
      46 -60.6253      47 -60.4128      48 -60.4751      49 -60.4543      50 -60.4263
      51 -60.5965      52 -60.5750      53 -60.5414      54 -60.5669      55 -60.5172
      56 -60.4846      57 -43.5039      58 -43.4271      59 -43.5309      60 -43.4649
      61-136.8405      62-137.2117      63-136.7917      64-136.5704
```

| Site | Energy at the core (eV) | Below the element's mean (eV) | Madelung potential of the Bader charges (V) | Of the nominal charges (V) |
| --- | --- | --- | --- | --- |
| Li1 | -44.727 | +0.37 | -9.22 | -14.21 |
| Li2 | -44.094 | -0.26 | -9.50 | -13.80 |
| Li3 | -44.354 | -0.01 | -6.17 | -8.01 |
| Li4 | -44.260 | -0.10 | -9.21 | -13.94 |
| La1 | -136.840 | -0.01 | -10.50 | -17.77 |
| La2 | -137.212 | +0.36 | -13.80 | -22.06 |
| La3 | -136.792 | -0.06 | -10.56 | -18.01 |
| La4 | -136.570 | -0.28 | -10.05 | -17.36 |
| Y1 | -43.504 | +0.02 | -11.31 | -18.45 |
| Y2 | -43.427 | -0.05 | -11.10 | -18.25 |
| Y3 | -43.531 | +0.05 | -11.30 | -18.48 |
| Y4 | -43.465 | -0.02 | -11.25 | -18.58 |
| Ge1 | -38.970 | +0.07 | -7.65 | -29.26 |
| Ge2 | -38.905 | 0.00 | -7.31 | -28.92 |
| Ge3 | -38.905 | 0.00 | -7.73 | -29.21 |
| Ge4 | -38.915 | +0.01 | -7.91 | -29.63 |
| Ge5 | -38.928 | +0.03 | -7.75 | -28.60 |
| Ge6 | -38.850 | -0.05 | -7.89 | -29.09 |
| Ge7 | -38.912 | +0.01 | -8.10 | -29.86 |
| Ge8 | -38.895 | -0.01 | -8.05 | -29.88 |
| Ge9 | -38.916 | +0.01 | -8.04 | -29.54 |
| Ge10 | -38.932 | +0.03 | -7.89 | -29.23 |
| Ge11 | -38.782 | -0.12 | -8.06 | -29.46 |
| Ge12 | -38.899 | 0.00 | -7.82 | -28.77 |
| Se1 | -61.306 | +0.53 | +5.46 | +20.16 |
| Se2 | -61.179 | +0.41 | +4.80 | +19.56 |
| Se3 | -61.258 | +0.48 | +5.86 | +20.62 |
| Se4 | -61.289 | +0.52 | +6.23 | +20.79 |
| Se5 | -61.345 | +0.57 | +5.29 | +20.07 |
| Se6 | -61.269 | +0.50 | +6.70 | +20.84 |
| Se7 | -60.843 | +0.07 | +10.40 | +22.51 |
| Se8 | -60.845 | +0.07 | +10.46 | +22.74 |
| Se9 | -60.474 | -0.30 | +8.08 | +20.11 |
| Se10 | -60.424 | -0.35 | +7.69 | +19.92 |
| Se11 | -60.211 | -0.56 | +7.62 | +19.85 |
| Se12 | -60.432 | -0.34 | +8.70 | +20.34 |
| Se13 | -60.489 | -0.28 | +8.93 | +21.51 |
| Se14 | -60.518 | -0.26 | +8.97 | +21.90 |
| Se15 | -60.584 | -0.19 | +9.22 | +21.21 |
| Se16 | -60.570 | -0.20 | +9.05 | +21.28 |
| Se17 | -60.445 | -0.33 | +8.37 | +19.16 |
| Se18 | -60.453 | -0.32 | +8.81 | +19.93 |
| Se19 | -61.327 | +0.55 | +5.62 | +20.55 |
| Se20 | -61.248 | +0.47 | +5.32 | +20.03 |
| Se21 | -61.181 | +0.41 | +5.53 | +20.15 |
| Se22 | -61.226 | +0.45 | +5.95 | +20.34 |
| Se23 | -61.339 | +0.57 | +4.70 | +19.63 |
| Se24 | -61.297 | +0.52 | +5.75 | +20.39 |
| Se25 | -60.621 | -0.15 | +8.44 | +20.29 |
| Se26 | -60.625 | -0.15 | +8.47 | +20.33 |
| Se27 | -60.413 | -0.36 | +7.56 | +19.80 |
| Se28 | -60.475 | -0.30 | +7.84 | +19.70 |
| Se29 | -60.454 | -0.32 | +7.92 | +21.46 |
| Se30 | -60.426 | -0.35 | +7.82 | +21.30 |
| Se31 | -60.596 | -0.18 | +8.89 | +22.03 |
| Se32 | -60.575 | -0.20 | +8.87 | +21.95 |
| Se33 | -60.541 | -0.23 | +8.81 | +20.96 |
| Se34 | -60.567 | -0.21 | +8.81 | +20.72 |
| Se35 | -60.517 | -0.26 | +7.69 | +20.20 |
| Se36 | -60.485 | -0.29 | +7.52 | +19.95 |
| Cl1 | -151.429 | -0.30 | +6.31 | +3.05 |
| Cl2 | -151.914 | +0.18 | +6.19 | +4.05 |
| Cl3 | -151.980 | +0.25 | +6.45 | +4.94 |
| Cl4 | -151.604 | -0.13 | +5.06 | +3.85 |

The Madelung potentials are Ewald sums over point charges at the other nuclei. A higher one binds electrons more tightly, but it leaves out the atom's own charge and the shapes of its neighbours, so it need not follow small shifts. Their energy, E = ½ Σ qV, is -4.12 eV per atom with the Bader charges and -26.59 with the nominal ones.

## Thermal expansion and heat capacity of polymorph F3

The phonons here are calculated in the learned interatomic potential that was used for the structure search.

A harmonic crystal doesn't expand. A real one does because its frequencies change with strain, so that straining it can lower the phonons' free energy at the cost of some elastic energy. Two routes are taken. The first expands to first order about the static structure, which gives every direction. The second finds the least of the free energy over several volumes, which also gives the bulk modulus against temperature, but it keeps the static shape of the cell at each volume. Neither includes the change of frequency that the phonons' own amplitudes bring.

Polymorph F3 is an ensemble of orderings, and the values are those of ordering F3-1 (P1, 64 atoms) alone. It stands for 93% of the weight at 300 K, which is its own and that of any other orderings that weren't calculated and are assigned to it. It is periodic, so disorder among the sites isn't included.

### Polymorph F3

The ordering (P1, 64 atoms) was taken from DFT and relaxed again in the learned potential, since phonons need a structure at rest in the forces that are used. Its volume went from 31.107 to 30.398 Å³ per atom, a change of −2.3%, and the furthest that an atom moved within the cell was 0.109 Å. The conventional cell is then a = 12.032, b = 12.060 and c = 15.136 Å, with α = 90.2°, β = 90.2° and γ = 117.6°.

The force constants come from moving each of the 64 atoms of the primitive cell by ±0.02 Å along three axes, in a supercell of 1152 atoms whose shortest repeat is 36.1 Å. On a mesh of 8×8×6 wave vectors, which avoids Γ, the frequencies reach 12.87 THz and average 4.79 THz. As interpolated, the lowest is imaginary, at 0.08i THz, and the 0.01% of the modes that are imaginary or under 0.1 THz are left out of every sum.

The softest interpolated modes were calculated again in supercells that hold their wave vectors, which are given in the conventional cell's reciprocal axes.

| q | Atoms in the supercell | Lowest mode as interpolated (THz) | Calculated directly (THz) |
| --- | --- | --- | --- |
| (−1/12, −1/12, 1/12) | 768 | 0.10i | 0.23 |
| (1/2, 1/2, 0) | 128 | 0.20i | 0.42 |

The mesh's modes are spread as follows, per atom of the crystal. Each mode is divided among the elements by their shares of its kinetic energy.

| Frequency (THz) | All | Li | Cl | Ge | Se | Y | La |
| --- | --- | --- | --- | --- | --- | --- | --- |
| 0.00 to 0.43 | 0.0046 | 0.0000 | 0.0002 | 0.0008 | 0.0027 | 0.0004 | 0.0006 |
| 0.43 to 0.86 | 0.0421 | 0.0007 | 0.0042 | 0.0062 | 0.0225 | 0.0035 | 0.0050 |
| 0.86 to 1.29 | 0.1211 | 0.0027 | 0.0159 | 0.0127 | 0.0647 | 0.0092 | 0.0159 |
| 1.29 to 1.72 | 0.1287 | 0.0022 | 0.0100 | 0.0152 | 0.0755 | 0.0113 | 0.0144 |
| 1.72 to 2.15 | 0.2182 | 0.0030 | 0.0125 | 0.0345 | 0.1347 | 0.0113 | 0.0223 |
| 2.15 to 2.57 | 0.2586 | 0.0032 | 0.0135 | 0.0456 | 0.1636 | 0.0122 | 0.0206 |
| 2.57 to 3.00 | 0.1792 | 0.0026 | 0.0121 | 0.0274 | 0.1119 | 0.0106 | 0.0146 |
| 3.00 to 3.43 | 0.1787 | 0.0021 | 0.0121 | 0.0269 | 0.1214 | 0.0078 | 0.0083 |
| 3.43 to 3.86 | 0.2405 | 0.0043 | 0.0175 | 0.0328 | 0.1683 | 0.0061 | 0.0115 |
| 3.86 to 4.29 | 0.1518 | 0.0033 | 0.0068 | 0.0149 | 0.1118 | 0.0049 | 0.0101 |
| 4.29 to 4.72 | 0.1640 | 0.0067 | 0.0115 | 0.0068 | 0.1187 | 0.0040 | 0.0163 |
| 4.72 to 5.15 | 0.1324 | 0.0122 | 0.0045 | 0.0023 | 0.0778 | 0.0117 | 0.0238 |
| 5.15 to 5.58 | 0.1384 | 0.0122 | 0.0046 | 0.0016 | 0.0715 | 0.0362 | 0.0124 |
| 5.58 to 6.01 | 0.0973 | 0.0039 | 0.0153 | 0.0034 | 0.0489 | 0.0238 | 0.0021 |
| 6.01 to 6.44 | 0.1720 | 0.0043 | 0.0161 | 0.0088 | 0.1279 | 0.0110 | 0.0037 |
| 6.44 to 6.87 | 0.0928 | 0.0013 | 0.0022 | 0.0169 | 0.0535 | 0.0181 | 0.0008 |
| 6.87 to 7.29 | 0.0464 | 0.0007 | 0.0004 | 0.0230 | 0.0213 | 0.0008 | 0.0002 |
| 7.29 to 7.72 | 0.1020 | 0.0055 | 0.0083 | 0.0514 | 0.0336 | 0.0014 | 0.0017 |
| 7.72 to 8.15 | 0.0496 | 0.0138 | 0.0017 | 0.0185 | 0.0147 | 0.0003 | 0.0005 |
| 8.15 to 8.58 | 0.0934 | 0.0130 | 0.0060 | 0.0402 | 0.0320 | 0.0012 | 0.0011 |
| 8.58 to 9.01 | 0.0676 | 0.0063 | 0.0016 | 0.0344 | 0.0244 | 0.0005 | 0.0004 |
| 9.01 to 9.44 | 0.1035 | 0.0029 | 0.0004 | 0.0599 | 0.0394 | 0.0006 | 0.0003 |
| 9.44 to 9.87 | 0.1218 | 0.0244 | 0.0035 | 0.0577 | 0.0351 | 0.0007 | 0.0005 |
| 9.87 to 10.30 | 0.0461 | 0.0179 | 0.0022 | 0.0164 | 0.0093 | 0.0001 | 0.0003 |
| 10.30 to 10.73 | 0.0179 | 0.0113 | 0.0003 | 0.0040 | 0.0022 | 0.0000 | 0.0001 |
| 11.16 to 11.59 | 0.0156 | 0.0132 | 0.0022 | 0.0001 | 0.0001 | 0.0000 | 0.0001 |
| 12.44 to 12.87 | 0.0156 | 0.0137 | 0.0018 | 0.0000 | 0.0000 | 0.0000 | 0.0000 |

#### Heat capacity and entropy

With x = hν/kT, a mode adds k·x²eˣ/(eˣ − 1)² to the heat capacity, k[x/(eˣ − 1) − ln(1 − e⁻ˣ)] to the entropy, and hν/2 + kT ln(1 − e⁻ˣ) to the free energy. These are averaged over the mesh, and given per atom. The mean square frequency is 30.21 THz², which corresponds to a Debye temperature of (h/k)·√(5⟨ν²⟩/3) = 341 K.

| T (K) | Free energy (meV) | Energy (meV) | Entropy (k) | Cv (k) | Cv (J/(g K)) |
| --- | --- | --- | --- | --- | --- |
| 0 | 29.71 | 29.71 | 0.0000 | 0.0000 | 0.0000 |
| 30 | 29.50 | 30.18 | 0.2595 | 0.5283 | 0.0586 |
| 40 | 29.20 | 30.75 | 0.4502 | 0.8087 | 0.0897 |
| 50 | 28.72 | 31.56 | 0.6590 | 1.0681 | 0.1185 |
| 75 | 26.72 | 34.46 | 1.1977 | 1.5966 | 0.1772 |
| 100 | 23.58 | 38.33 | 1.7115 | 1.9710 | 0.2187 |
| 125 | 19.38 | 42.87 | 2.1810 | 2.2304 | 0.2475 |
| 150 | 14.22 | 47.88 | 2.6045 | 2.4107 | 0.2675 |
| 200 | 1.38 | 58.79 | 3.3315 | 2.6303 | 0.2919 |
| 250 | −14.31 | 70.41 | 3.9326 | 2.7499 | 0.3051 |
| 300 | −32.38 | 82.42 | 4.4407 | 2.8207 | 0.3130 |
| 350 | −52.48 | 94.68 | 4.8791 | 2.8656 | 0.3180 |
| 400 | −74.35 | 107.10 | 5.2639 | 2.8957 | 0.3213 |
| 450 | −97.78 | 119.62 | 5.6062 | 2.9169 | 0.3237 |
| 500 | −122.61 | 132.22 | 5.9144 | 2.9322 | 0.3254 |
| 600 | −175.95 | 157.59 | 6.4509 | 2.9525 | 0.3276 |
| 700 | −233.56 | 183.09 | 6.9071 | 2.9648 | 0.3290 |
| 800 | −294.82 | 208.67 | 7.3035 | 2.9730 | 0.3299 |
| 900 | −359.30 | 234.32 | 7.6540 | 2.9785 | 0.3305 |
| 1000 | −426.63 | 260.00 | 7.9681 | 2.9826 | 0.3310 |

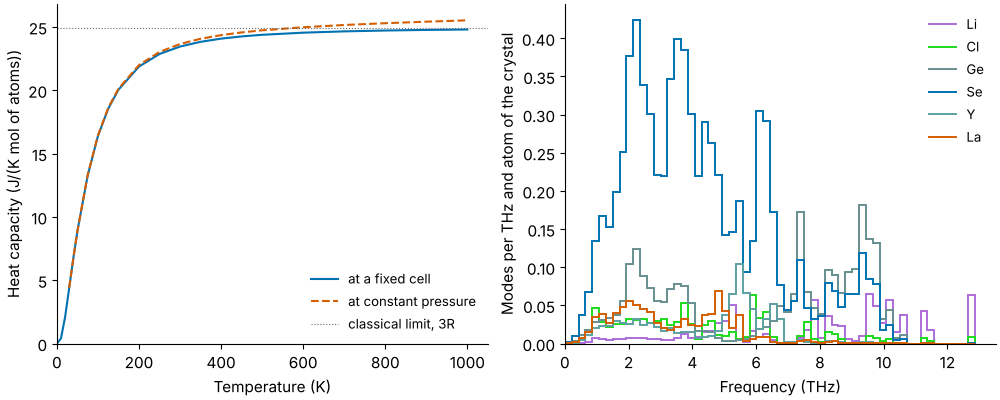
The lattice's heat capacity in F3 (left), and the density of the phonons from which it comes, divided among the elements by their shares of each mode's kinetic energy (right).

#### Stiffness

The cell was strained by ±0.6% in each of the six Voigt directions, with shears as engineering strains, and its atoms were relaxed each time. x, y and z are the Cartesian axes in which the conventional cell's unit vectors are a = (1.000, 0.001, 0.000), b = (−0.465, 0.886, 0.000), c = (−0.003, −0.005, 1.000). Stresses are in GPa, and positive in tension.

| Strain | xx | yy | zz | yz | xz | xy | Energy (meV/atom) | Largest shift (Å) |
| --- | --- | --- | --- | --- | --- | --- | --- | --- |
| +xx | 0.184 | 0.053 | 0.051 | −0.004 | 0.006 | −0.001 | 0.106 | 0.053 |
| −xx | −0.199 | −0.054 | −0.055 | 0.003 | −0.007 | 0.003 | 0.112 | 0.052 |
| +yy | 0.052 | 0.198 | 0.065 | 0.002 | 0.001 | 0.011 | 0.117 | 0.025 |
| −yy | −0.056 | −0.208 | −0.069 | −0.002 | −0.002 | −0.011 | 0.120 | 0.025 |
| +zz | 0.052 | 0.066 | 0.448 | 0.000 | 0.002 | 0.011 | 0.257 | 0.036 |
| −zz | −0.054 | −0.067 | −0.469 | 0.001 | −0.002 | −0.011 | 0.268 | 0.033 |
| +yz | −0.004 | 0.001 | 0.000 | 0.084 | 0.004 | 0.002 | 0.050 | 0.012 |
| −yz | 0.003 | −0.003 | 0.001 | −0.084 | −0.004 | −0.002 | 0.050 | 0.012 |
| +xz | 0.005 | 0.001 | 0.002 | 0.004 | 0.077 | 0.004 | 0.047 | 0.018 |
| −xz | −0.007 | −0.002 | −0.002 | −0.004 | −0.078 | −0.004 | 0.047 | 0.018 |
| +xy | −0.002 | 0.010 | 0.010 | 0.002 | 0.004 | 0.072 | 0.041 | 0.021 |
| −xy | 0.002 | −0.012 | −0.011 | −0.002 | −0.004 | −0.072 | 0.044 | 0.022 |

Each column of the stiffness is the difference between two such stresses over 0.012. So C₁₁ = (0.184 − (−0.199))/0.012 = 31.9 GPa. Making the matrix symmetric and giving it the relaxed structure's symmetry changes no entry by more than 0.1 GPa.

| C (GPa) | xx | yy | zz | yz | xz | xy |
| --- | --- | --- | --- | --- | --- | --- |
| xx | 31.9 | 8.9 | 8.8 | −0.6 | 1.1 | −0.4 |
| yy | 8.9 | 33.9 | 11.1 | 0.3 | 0.2 | 1.9 |
| zz | 8.8 | 11.1 | 76.4 | −0.1 | 0.4 | 1.8 |
| yz | −0.6 | 0.3 | −0.1 | 14.0 | 0.7 | 0.3 |
| xz | 1.1 | 0.2 | 0.4 | 0.7 | 12.9 | 0.6 |
| xy | −0.4 | 1.9 | 1.8 | 0.3 | 0.6 | 12.0 |

Its least eigenvalue is 11.4 GPa, so it resists every strain. Its inverse is the compliance S, and one over the sum of S's upper left nine entries is the static bulk modulus under even pressure, 19.3 GPa.

#### Grüneisen parameters

The force constants were calculated again in each of the twelve strained cells. A mode with eigenvector e and angular frequency ω then has γᵢ = −⟨e|∂D/∂εᵢ|e⟩/(2ω²) = −∂ln ω/∂εᵢ, where D is the dynamical matrix, and its volume parameter is the mean of γ along x, y and z. The optical modes at Γ are these. Modes within 0.005 THz share their mean. No separate long-range electric term is added to the phonons, so the splitting of longitudinal from transverse optical modes is missing at Γ and rough near it.

| Mode | THz | Mostly | γ xx | γ yy | γ zz | γ volume |
| --- | --- | --- | --- | --- | --- | --- |
| 4 | 0.91 | Cl 46% | 1.92 | −1.35 | 0.55 | 0.37 |
| 5 | 0.99 | Se 59% | 0.24 | −1.44 | 0.55 | −0.22 |
| 6 | 1.01 | Se 57% | 1.02 | −0.43 | 0.96 | 0.52 |
| 7 | 1.07 | Se 55% | 5.52 | −0.31 | −1.13 | 1.36 |
| 8 | 1.15 | Se 50% | 1.30 | −0.23 | 0.45 | 0.51 |
| 9 | 1.15 | Se 50% | 1.30 | −0.23 | 0.45 | 0.51 |
| 10 | 1.22 | Se 61% | 0.07 | −0.72 | −0.09 | −0.25 |
| 11 | 1.24 | Se 57% | 1.44 | −0.42 | 0.11 | 0.38 |
| 12 | 1.26 | Se 51% | 2.39 | −1.22 | 0.59 | 0.59 |
| 13 | 1.31 | Se 42% | 2.40 | 0.03 | 0.10 | 0.84 |
| 14 | 1.39 | Se 62% | −0.09 | −0.28 | 0.79 | 0.14 |
| 15 | 1.42 | Se 63% | 0.79 | 0.50 | 1.12 | 0.80 |
| 16 | 1.49 | Se 66% | 0.69 | 0.51 | 1.01 | 0.74 |
| 17 | 1.57 | Se 55% | 0.86 | 0.88 | 0.35 | 0.70 |
| 18 | 1.59 | Se 59% | 0.24 | 0.57 | 0.77 | 0.53 |
| 19 | 1.67 | Se 63% | −0.25 | −0.02 | 1.67 | 0.47 |
| 20 | 1.74 | Se 73% | 2.49 | 0.16 | 1.02 | 1.22 |
| 21 | 1.76 | Se 55% | 0.49 | −0.64 | 1.50 | 0.45 |
| 22 | 1.82 | Se 60% | 0.94 | 0.33 | 0.80 | 0.69 |
| 23 | 1.85 | Se 58% | 1.11 | 1.55 | 0.40 | 1.02 |
| 24 | 1.92 | Se 59% | 1.65 | −0.24 | 0.92 | 0.77 |
| 25 | 1.96 | Se 61% | 0.98 | 0.86 | 0.71 | 0.85 |
| 26 | 1.99 | Se 43% | 1.58 | 0.36 | 0.86 | 0.93 |
| 27 | 2.03 | Se 61% | 1.61 | 0.20 | 0.39 | 0.73 |
| 28 | 2.05 | Se 67% | 1.99 | 0.56 | 1.39 | 1.31 |
| 29 | 2.08 | Se 63% | 2.23 | 1.22 | 0.80 | 1.42 |
| 30 | 2.10 | Se 69% | 1.61 | 1.01 | 0.27 | 0.96 |
| 31 | 2.12 | Se 63% | 1.14 | 1.11 | 0.34 | 0.86 |
| 32 | 2.16 | Se 71% | 1.83 | 0.31 | 0.64 | 0.93 |
| 33 | 2.17 | Se 60% | 1.52 | −0.37 | 0.49 | 0.55 |
| 34 | 2.19 | Se 69% | 1.23 | −0.06 | −0.07 | 0.36 |
| 35 | 2.21 | Se 61% | 1.37 | 0.49 | 0.70 | 0.85 |
| 36 | 2.23 | Se 62% | 0.92 | 0.02 | 0.81 | 0.58 |
| 37 | 2.26 | Se 62% | 1.30 | 1.52 | 0.88 | 1.23 |
| 38 | 2.28 | Se 65% | 0.50 | 0.49 | 0.15 | 0.38 |
| 39 | 2.33 | Se 61% | 1.02 | 0.44 | 1.00 | 0.82 |
| 40 | 2.34 | Se 61% | 1.20 | 0.53 | 0.54 | 0.76 |
| 41 | 2.34 | Se 57% | 0.92 | 1.10 | 0.86 | 0.96 |
| 42 | 2.36 | Se 70% | 1.74 | 0.89 | 0.69 | 1.11 |
| 43 | 2.39 | Se 67% | 1.20 | 0.83 | 0.94 | 0.99 |
| 44 | 2.40 | Se 65% | 1.68 | 0.48 | 0.85 | 1.01 |
| 45 | 2.44 | Se 63% | 0.62 | 0.04 | 1.17 | 0.61 |
| 46 | 2.46 | Se 72% | 0.40 | 0.14 | 0.72 | 0.42 |
| 47 | 2.49 | Se 66% | 0.92 | 0.50 | 1.42 | 0.94 |
| 48 | 2.52 | Se 44% | 1.20 | 1.37 | 1.00 | 1.19 |
| 49 | 2.56 | Se 70% | 1.17 | 0.07 | 0.48 | 0.57 |
| 50 | 2.59 | Se 66% | 1.04 | 0.07 | 0.82 | 0.64 |
| 51 | 2.61 | Se 62% | 1.10 | 0.08 | 0.67 | 0.62 |
| 52 | 2.63 | Se 52% | 1.03 | 0.71 | 0.41 | 0.72 |
| 53 | 2.65 | Se 65% | 0.58 | 0.53 | 0.41 | 0.51 |
| 54 | 2.70 | Se 70% | 0.42 | 0.62 | 0.76 | 0.60 |
| 55 | 2.75 | Se 65% | 0.82 | 0.61 | 0.78 | 0.73 |
| 56 | 2.78 | Se 73% | 0.59 | 0.53 | 1.43 | 0.85 |
| 57 | 2.83 | Cl 39% | 1.34 | 0.49 | 0.51 | 0.78 |
| 58 | 2.88 | Se 70% | 0.73 | 0.56 | 0.92 | 0.74 |
| 59 | 2.91 | Se 70% | 0.43 | 0.51 | −0.15 | 0.26 |
| 60 | 2.97 | Se 64% | 0.60 | 0.40 | 0.87 | 0.62 |
| 61 | 2.98 | Se 70% | 0.23 | 0.37 | 0.24 | 0.28 |
| 62 | 3.00 | Se 75% | 0.83 | −0.26 | 0.36 | 0.31 |
| 63 | 3.03 | Se 72% | 0.55 | 0.10 | 0.12 | 0.26 |
| 64 | 3.11 | Se 71% | 0.20 | 0.49 | 0.46 | 0.39 |
| 65 | 3.17 | Se 45% | 0.31 | 1.02 | 0.55 | 0.63 |
| 66 | 3.20 | Se 68% | 0.13 | 0.42 | 0.41 | 0.32 |
| 67 | 3.24 | Se 63% | −0.07 | 0.02 | 0.89 | 0.28 |
| 68 | 3.30 | Se 72% | 0.34 | 0.10 | 0.86 | 0.43 |
| 69 | 3.31 | Se 71% | 0.26 | 0.20 | 0.64 | 0.37 |
| 70 | 3.33 | Se 65% | 0.20 | 0.22 | 1.00 | 0.47 |
| 71 | 3.39 | Se 72% | 0.11 | 0.02 | 0.46 | 0.20 |
| 72 | 3.40 | Se 63% | 0.64 | 0.45 | 0.65 | 0.58 |
| 73 | 3.43 | Se 76% | −0.08 | 0.03 | 0.37 | 0.11 |
| 74 | 3.45 | Se 74% | 0.30 | 0.11 | 0.64 | 0.35 |
| 75 | 3.46 | Se 78% | 0.27 | 0.16 | 0.52 | 0.32 |
| 76 | 3.49 | Se 67% | 1.46 | 0.06 | 1.04 | 0.86 |
| 77 | 3.52 | Se 69% | 0.28 | 0.23 | 0.80 | 0.44 |
| 78 | 3.54 | Se 64% | 0.17 | −0.04 | 0.59 | 0.24 |
| 79 | 3.60 | Se 58% | 0.55 | 0.23 | 1.01 | 0.60 |
| 80 | 3.63 | Se 76% | 0.45 | 0.08 | 0.94 | 0.49 |
| 81 | 3.65 | Se 84% | 0.28 | 0.20 | 0.94 | 0.47 |
| 82 | 3.66 | Se 53% | 0.51 | 0.16 | 0.68 | 0.45 |
| 83 | 3.69 | Se 72% | 0.32 | 0.26 | 0.55 | 0.38 |
| 84 | 3.71 | Se 67% | 0.96 | 0.44 | 0.88 | 0.76 |
| 85 | 3.72 | Se 67% | 0.50 | 0.39 | 0.85 | 0.58 |
| 86 | 3.77 | Se 59% | 0.39 | 0.16 | 0.62 | 0.39 |
| 87 | 3.78 | Se 68% | 0.24 | 0.14 | 0.56 | 0.31 |
| 88 | 3.84 | Se 66% | 0.38 | 0.44 | 0.58 | 0.47 |
| 89 | 3.87 | Se 61% | 1.53 | 0.35 | 1.04 | 0.97 |
| 90 | 3.90 | Se 75% | 0.32 | 0.25 | 0.62 | 0.39 |
| 91 | 3.94 | Se 64% | 0.20 | 0.28 | 0.63 | 0.37 |
| 92 | 3.96 | Se 70% | 0.55 | −0.04 | 0.57 | 0.36 |
| 93 | 4.07 | Se 78% | 0.68 | 0.42 | 0.88 | 0.66 |
| 94 | 4.14 | Se 73% | 0.42 | 0.22 | 0.79 | 0.48 |
| 95 | 4.16 | Se 79% | 0.21 | 0.31 | 0.69 | 0.40 |
| 96 | 4.19 | Se 88% | 0.40 | 0.30 | 0.89 | 0.53 |
| 97 | 4.25 | Se 87% | 0.13 | 0.23 | 0.90 | 0.42 |
| 98 | 4.28 | Se 80% | 1.18 | 0.56 | 1.26 | 1.00 |
| 99 | 4.38 | Se 82% | 0.11 | 0.11 | 0.94 | 0.39 |
| 100 | 4.40 | Se 67% | 1.24 | 0.47 | 1.33 | 1.01 |
| 101 | 4.41 | Se 85% | 1.24 | 0.47 | 1.33 | 1.01 |
| 102 | 4.45 | Se 74% | 1.20 | 0.44 | 1.31 | 0.98 |
| 103 | 4.46 | Se 50% | 1.28 | 0.52 | 0.95 | 0.92 |
| 104 | 4.52 | Se 81% | 0.42 | 0.37 | 0.97 | 0.59 |
| 105 | 4.54 | Se 59% | 1.47 | 0.64 | 1.28 | 1.13 |
| 106 | 4.60 | Se 82% | 0.75 | 0.56 | 0.95 | 0.75 |
| 107 | 4.63 | Se 83% | 0.31 | 0.31 | 1.08 | 0.56 |
| 108 | 4.67 | Se 72% | 1.10 | 0.43 | 1.15 | 0.89 |
| 109 | 4.74 | Se 45% | 1.47 | 0.18 | 1.36 | 1.00 |
| 110 | 4.81 | Se 75% | 0.38 | 0.19 | 1.17 | 0.58 |
| 111 | 4.84 | Se 52% | 0.32 | 0.24 | 1.19 | 0.58 |
| 112 | 4.86 | Se 70% | 0.55 | 0.42 | 1.15 | 0.71 |
| 113 | 4.90 | Se 72% | 0.25 | 0.04 | 1.29 | 0.53 |
| 114 | 5.01 | Se 45% | 1.33 | 0.26 | 1.45 | 1.01 |
| 115 | 5.07 | Se 49% | −0.06 | −0.28 | 1.58 | 0.41 |
| 116 | 5.08 | Se 61% | 0.50 | −0.05 | 1.15 | 0.54 |
| 117 | 5.12 | Y 55% | 0.14 | 0.07 | 0.36 | 0.19 |
| 118 | 5.19 | Se 51% | 1.20 | 0.63 | 1.42 | 1.08 |
| 119 | 5.22 | Li 51% | 0.57 | −0.43 | 0.41 | 0.18 |
| 120 | 5.25 | Se 60% | 0.31 | 0.24 | 1.33 | 0.63 |
| 121 | 5.30 | Se 53% | 1.50 | 0.66 | 1.51 | 1.22 |
| 122 | 5.35 | Se 64% | 0.11 | 0.13 | 1.33 | 0.53 |
| 123 | 5.37 | Se 47% | 0.45 | 0.33 | 1.36 | 0.71 |
| 124 | 5.44 | Se 52% | 0.08 | 0.28 | 1.32 | 0.56 |
| 125 | 5.51 | Se 59% | 0.01 | 0.23 | 1.27 | 0.50 |
| 126 | 5.54 | Se 56% | 0.15 | 0.43 | 1.22 | 0.60 |
| 127 | 5.71 | Se 54% | 0.31 | 0.28 | 1.30 | 0.63 |
| 128 | 5.79 | Se 63% | 0.12 | 0.34 | 1.51 | 0.66 |
| 129 | 5.83 | Se 64% | 0.00 | 0.24 | 1.55 | 0.60 |
| 130 | 5.91 | Cl 43% | 0.73 | 0.43 | 0.83 | 0.66 |
| 131 | 5.95 | Cl 51% | 0.71 | 0.56 | 0.62 | 0.63 |
| 132 | 6.00 | Se 78% | 0.13 | 0.23 | 1.66 | 0.67 |
| 133 | 6.06 | Cl 39% | 0.48 | 0.71 | 0.72 | 0.64 |
| 134 | 6.10 | Se 88% | 0.14 | 0.28 | 1.22 | 0.55 |
| 135 | 6.11 | Se 86% | 0.13 | 0.30 | 1.21 | 0.55 |
| 136 | 6.15 | Se 90% | 0.20 | 0.33 | 1.12 | 0.55 |
| 137 | 6.16 | Se 86% | 0.13 | 0.30 | 1.19 | 0.54 |
| 138 | 6.23 | Se 83% | 0.10 | 0.26 | 1.67 | 0.68 |
| 139 | 6.26 | Se 93% | 0.13 | 0.47 | 1.56 | 0.72 |
| 140 | 6.31 | Cl 44% | 0.40 | 0.61 | 0.57 | 0.53 |
| 141 | 6.38 | Se 74% | 0.18 | 0.28 | 1.08 | 0.51 |
| 142 | 6.40 | Se 61% | 0.06 | 0.31 | 1.17 | 0.52 |
| 143 | 6.42 | Se 68% | 0.05 | 0.33 | 1.59 | 0.66 |
| 144 | 6.46 | Se 82% | 0.22 | 0.35 | 1.10 | 0.56 |
| 145 | 6.50 | Se 73% | 0.21 | 0.35 | 0.89 | 0.48 |
| 146 | 6.52 | Se 63% | 0.09 | 0.06 | 1.93 | 0.69 |
| 147 | 6.56 | Se 71% | 0.21 | 0.24 | 0.97 | 0.47 |
| 148 | 6.68 | Se 48% | 0.08 | 0.20 | 2.24 | 0.84 |
| 149 | 6.73 | Y 52% | 0.11 | 0.22 | 1.42 | 0.58 |
| 150 | 7.15 | Ge 54% | −0.10 | 0.16 | 2.03 | 0.70 |
| 151 | 7.19 | Ge 51% | 0.00 | 0.15 | 1.92 | 0.69 |
| 152 | 7.25 | Ge 55% | 0.02 | 0.13 | 2.00 | 0.71 |
| 153 | 7.33 | Ge 54% | 0.01 | 0.07 | 1.96 | 0.68 |
| 154 | 7.37 | Ge 60% | −0.04 | 0.10 | 1.80 | 0.62 |
| 155 | 7.50 | Ge 59% | 0.07 | 0.21 | 1.66 | 0.65 |
| 156 | 7.52 | Ge 43% | 0.01 | 0.15 | 1.32 | 0.50 |
| 157 | 7.55 | Ge 37% | 0.22 | 0.26 | 1.18 | 0.55 |
| 158 | 7.69 | Ge 37% | 0.01 | 0.17 | 1.49 | 0.56 |
| 159 | 7.81 | Li 45% | 0.10 | 0.10 | 1.63 | 0.61 |
| 160 | 7.88 | Ge 44% | 0.11 | 0.13 | 1.47 | 0.57 |
| 161 | 8.04 | Ge 44% | 0.49 | 0.52 | 0.91 | 0.64 |
| 162 | 8.15 | Ge 41% | 0.44 | 0.49 | 0.70 | 0.54 |
| 163 | 8.18 | Li 39% | 0.38 | 0.54 | 0.58 | 0.50 |
| 164 | 8.35 | Ge 47% | 0.47 | 0.65 | 0.96 | 0.70 |
| 165 | 8.43 | Ge 36% | 0.64 | 0.93 | 0.82 | 0.80 |
| 166 | 8.53 | Ge 47% | 0.51 | 0.63 | 0.75 | 0.63 |
| 167 | 8.54 | Ge 57% | 0.11 | 0.59 | 0.75 | 0.48 |
| 168 | 8.63 | Ge 54% | 0.39 | 0.50 | 0.74 | 0.54 |
| 169 | 8.68 | Ge 54% | 0.43 | 0.49 | 0.75 | 0.56 |
| 170 | 8.70 | Ge 41% | 0.60 | 0.62 | 0.87 | 0.70 |
| 171 | 8.77 | Ge 54% | 0.44 | 0.40 | 0.79 | 0.54 |
| 172 | 9.00 | Ge 59% | 0.03 | 0.45 | 0.44 | 0.31 |
| 173 | 9.04 | Ge 60% | 0.07 | 0.36 | 0.44 | 0.29 |
| 174 | 9.19 | Ge 59% | 0.31 | 0.26 | 0.56 | 0.38 |
| 175 | 9.25 | Ge 59% | 0.29 | 0.46 | 0.11 | 0.29 |
| 176 | 9.27 | Ge 58% | 0.31 | 0.36 | 0.31 | 0.33 |
| 177 | 9.36 | Ge 61% | 0.45 | 0.44 | 0.01 | 0.30 |
| 178 | 9.38 | Ge 60% | 0.31 | 0.37 | 0.35 | 0.35 |
| 179 | 9.47 | Li 37% | 0.50 | 0.26 | 0.47 | 0.41 |
| 180 | 9.52 | Ge 38% | 0.15 | 0.51 | 0.23 | 0.30 |
| 181 | 9.56 | Ge 42% | 0.18 | 0.40 | 0.24 | 0.27 |
| 182 | 9.63 | Ge 55% | 0.51 | 0.52 | 0.14 | 0.39 |
| 183 | 9.68 | Ge 49% | 0.35 | 0.52 | 0.16 | 0.35 |
| 184 | 9.72 | Ge 58% | 0.20 | 0.28 | 0.56 | 0.35 |
| 185 | 9.76 | Ge 43% | 0.30 | 0.62 | 0.07 | 0.33 |
| 186 | 9.78 | Ge 53% | 0.37 | 0.51 | 0.19 | 0.36 |
| 187 | 10.01 | Ge 37% | 0.56 | 0.68 | 0.23 | 0.49 |
| 188 | 10.12 | Ge 43% | 0.10 | 0.57 | 0.37 | 0.35 |
| 189 | 10.18 | Li 49% | 0.72 | 0.89 | 0.44 | 0.68 |
| 190 | 10.54 | Li 69% | 0.82 | 0.21 | 1.31 | 0.78 |
| 191 | 11.35 | Li 85% | −0.60 | −0.31 | −0.04 | −0.32 |
| 192 | 12.78 | Li 88% | −0.46 | −0.18 | −0.03 | −0.22 |

Over the whole mesh, with the branches numbered by frequency at each wave vector:

| Branch | Range (THz) | Mean γ | Its standard deviation | Heat capacity at 300 K (k) | Mostly |
| --- | --- | --- | --- | --- | --- |
| 1 | 0.08i to 0.71 | 0.88 | 1.08 | 0.989 | Se 55% |
| 2 | 0.17 to 0.84 | 0.70 | 0.41 | 0.999 | Se 55% |
| 3 | 0.29 to 0.90 | 0.72 | 0.51 | 0.999 | Se 51% |
| 4 | 0.71 to 0.95 | 0.37 | 0.41 | 0.998 | Se 47% |
| 5 | 0.87 to 0.99 | 0.40 | 0.43 | 0.998 | Se 48% |
| 6 | 0.94 to 1.06 | 0.55 | 0.33 | 0.998 | Se 51% |
| 7 | 1.00 to 1.14 | 0.64 | 0.36 | 0.998 | Se 54% |
| 8 | 1.06 to 1.18 | 0.76 | 0.35 | 0.997 | Se 58% |
| 9 | 1.12 to 1.21 | 0.73 | 0.36 | 0.997 | Se 58% |
| 10 | 1.17 to 1.28 | 0.71 | 0.33 | 0.997 | Se 56% |
| 11 | 1.21 to 1.36 | 0.79 | 0.31 | 0.997 | Se 55% |
| 12 | 1.27 to 1.41 | 0.72 | 0.22 | 0.996 | Se 57% |
| 13 | 1.30 to 1.48 | 0.80 | 0.26 | 0.996 | Se 59% |
| 14 | 1.37 to 1.54 | 0.80 | 0.30 | 0.995 | Se 60% |
| 15 | 1.42 to 1.58 | 0.74 | 0.24 | 0.995 | Se 59% |
| 16 | 1.46 to 1.62 | 0.76 | 0.20 | 0.995 | Se 60% |
| 17 | 1.52 to 1.65 | 0.80 | 0.20 | 0.995 | Se 57% |
| 18 | 1.56 to 1.69 | 0.76 | 0.21 | 0.994 | Se 56% |
| 19 | 1.65 to 1.73 | 0.70 | 0.21 | 0.994 | Se 62% |
| 20 | 1.70 to 1.78 | 0.71 | 0.18 | 0.994 | Se 62% |
| 21 | 1.74 to 1.82 | 0.79 | 0.19 | 0.993 | Se 63% |
| 22 | 1.77 to 1.87 | 0.80 | 0.15 | 0.993 | Se 60% |
| 23 | 1.80 to 1.90 | 0.84 | 0.16 | 0.993 | Se 58% |
| 24 | 1.85 to 1.93 | 0.85 | 0.16 | 0.992 | Se 60% |
| 25 | 1.89 to 1.97 | 0.92 | 0.17 | 0.992 | Se 61% |
| 26 | 1.92 to 2.00 | 0.90 | 0.16 | 0.992 | Se 61% |
| 27 | 1.95 to 2.03 | 0.90 | 0.19 | 0.992 | Se 62% |
| 28 | 1.97 to 2.06 | 0.88 | 0.18 | 0.991 | Se 63% |
| 29 | 2.00 to 2.08 | 0.88 | 0.15 | 0.991 | Se 62% |
| 30 | 2.02 to 2.10 | 0.86 | 0.16 | 0.991 | Se 63% |
| 31 | 2.04 to 2.13 | 0.85 | 0.13 | 0.991 | Se 63% |
| 32 | 2.08 to 2.16 | 0.82 | 0.14 | 0.991 | Se 63% |
| 33 | 2.10 to 2.18 | 0.81 | 0.13 | 0.990 | Se 63% |
| 34 | 2.13 to 2.20 | 0.79 | 0.14 | 0.990 | Se 64% |
| 35 | 2.15 to 2.23 | 0.79 | 0.12 | 0.990 | Se 64% |
| 36 | 2.16 to 2.25 | 0.78 | 0.15 | 0.990 | Se 63% |
| 37 | 2.19 to 2.27 | 0.80 | 0.14 | 0.989 | Se 63% |
| 38 | 2.22 to 2.29 | 0.82 | 0.16 | 0.989 | Se 64% |
| 39 | 2.24 to 2.31 | 0.79 | 0.14 | 0.989 | Se 63% |
| 40 | 2.26 to 2.33 | 0.80 | 0.16 | 0.989 | Se 63% |
| 41 | 2.29 to 2.36 | 0.75 | 0.16 | 0.989 | Se 63% |
| 42 | 2.32 to 2.38 | 0.78 | 0.16 | 0.988 | Se 61% |
| 43 | 2.34 to 2.41 | 0.80 | 0.14 | 0.988 | Se 63% |
| 44 | 2.37 to 2.43 | 0.82 | 0.15 | 0.988 | Se 60% |
| 45 | 2.39 to 2.46 | 0.73 | 0.11 | 0.988 | Se 63% |
| 46 | 2.42 to 2.48 | 0.75 | 0.14 | 0.987 | Se 62% |
| 47 | 2.46 to 2.52 | 0.73 | 0.13 | 0.987 | Se 63% |
| 48 | 2.48 to 2.56 | 0.70 | 0.09 | 0.987 | Se 64% |
| 49 | 2.51 to 2.58 | 0.68 | 0.09 | 0.986 | Se 66% |
| 50 | 2.55 to 2.61 | 0.66 | 0.10 | 0.986 | Se 66% |
| 51 | 2.59 to 2.64 | 0.60 | 0.11 | 0.986 | Se 65% |
| 52 | 2.61 to 2.68 | 0.59 | 0.10 | 0.985 | Se 64% |
| 53 | 2.64 to 2.71 | 0.56 | 0.11 | 0.985 | Se 64% |
| 54 | 2.66 to 2.74 | 0.62 | 0.11 | 0.985 | Se 64% |
| 55 | 2.70 to 2.77 | 0.63 | 0.11 | 0.984 | Se 65% |
| 56 | 2.73 to 2.80 | 0.64 | 0.10 | 0.984 | Se 58% |
| 57 | 2.76 to 2.84 | 0.63 | 0.11 | 0.983 | Se 57% |
| 58 | 2.80 to 2.88 | 0.66 | 0.14 | 0.983 | Se 56% |
| 59 | 2.83 to 2.94 | 0.54 | 0.11 | 0.982 | Se 63% |
| 60 | 2.88 to 3.00 | 0.48 | 0.09 | 0.982 | Se 65% |
| 61 | 2.90 to 3.04 | 0.57 | 0.12 | 0.981 | Se 64% |
| 62 | 2.97 to 3.07 | 0.54 | 0.10 | 0.981 | Se 65% |
| 63 | 3.01 to 3.15 | 0.45 | 0.13 | 0.980 | Se 66% |
| 64 | 3.10 to 3.17 | 0.51 | 0.14 | 0.979 | Se 61% |
| 65 | 3.14 to 3.22 | 0.55 | 0.09 | 0.979 | Se 59% |
| 66 | 3.17 to 3.26 | 0.52 | 0.10 | 0.978 | Se 64% |
| 67 | 3.20 to 3.28 | 0.49 | 0.10 | 0.978 | Se 66% |
| 68 | 3.22 to 3.31 | 0.46 | 0.09 | 0.977 | Se 66% |
| 69 | 3.27 to 3.34 | 0.44 | 0.10 | 0.977 | Se 70% |
| 70 | 3.31 to 3.39 | 0.34 | 0.08 | 0.976 | Se 74% |
| 71 | 3.36 to 3.40 | 0.38 | 0.09 | 0.976 | Se 76% |
| 72 | 3.37 to 3.45 | 0.42 | 0.13 | 0.976 | Se 76% |
| 73 | 3.40 to 3.47 | 0.34 | 0.13 | 0.975 | Se 76% |
| 74 | 3.43 to 3.50 | 0.36 | 0.13 | 0.975 | Se 75% |
| 75 | 3.44 to 3.52 | 0.33 | 0.16 | 0.974 | Se 75% |
| 76 | 3.48 to 3.56 | 0.30 | 0.12 | 0.974 | Se 76% |
| 77 | 3.51 to 3.59 | 0.36 | 0.12 | 0.974 | Se 74% |
| 78 | 3.54 to 3.62 | 0.37 | 0.13 | 0.973 | Se 71% |
| 79 | 3.57 to 3.64 | 0.43 | 0.12 | 0.973 | Se 70% |
| 80 | 3.60 to 3.66 | 0.43 | 0.09 | 0.972 | Se 64% |
| 81 | 3.64 to 3.69 | 0.43 | 0.09 | 0.972 | Se 65% |
| 82 | 3.66 to 3.71 | 0.44 | 0.12 | 0.972 | Se 66% |
| 83 | 3.68 to 3.73 | 0.47 | 0.13 | 0.971 | Se 68% |
| 84 | 3.71 to 3.76 | 0.44 | 0.11 | 0.971 | Se 68% |
| 85 | 3.73 to 3.80 | 0.49 | 0.10 | 0.970 | Se 70% |
| 86 | 3.77 to 3.85 | 0.47 | 0.12 | 0.970 | Se 68% |
| 87 | 3.78 to 3.87 | 0.49 | 0.13 | 0.969 | Se 68% |
| 88 | 3.82 to 3.88 | 0.50 | 0.13 | 0.969 | Se 66% |
| 89 | 3.85 to 3.93 | 0.49 | 0.16 | 0.968 | Se 67% |
| 90 | 3.87 to 3.95 | 0.43 | 0.09 | 0.968 | Se 68% |
| 91 | 3.90 to 4.00 | 0.37 | 0.07 | 0.968 | Se 72% |
| 92 | 3.91 to 4.03 | 0.42 | 0.11 | 0.967 | Se 72% |
| 93 | 3.95 to 4.09 | 0.53 | 0.15 | 0.966 | Se 75% |
| 94 | 3.99 to 4.14 | 0.53 | 0.15 | 0.965 | Se 75% |
| 95 | 4.04 to 4.20 | 0.61 | 0.25 | 0.964 | Se 77% |
| 96 | 4.14 to 4.26 | 0.76 | 0.23 | 0.963 | Se 75% |
| 97 | 4.22 to 4.30 | 0.72 | 0.22 | 0.962 | Se 81% |
| 98 | 4.25 to 4.37 | 0.75 | 0.31 | 0.962 | Se 80% |
| 99 | 4.31 to 4.40 | 0.89 | 0.40 | 0.961 | Se 74% |
| 100 | 4.35 to 4.43 | 0.94 | 0.28 | 0.960 | Se 73% |
| 101 | 4.38 to 4.48 | 0.86 | 0.25 | 0.959 | Se 74% |
| 102 | 4.41 to 4.51 | 0.94 | 0.27 | 0.959 | Se 73% |
| 103 | 4.44 to 4.54 | 0.69 | 0.16 | 0.958 | Se 75% |
| 104 | 4.46 to 4.56 | 0.70 | 0.17 | 0.957 | Se 75% |
| 105 | 4.52 to 4.59 | 0.72 | 0.20 | 0.957 | Se 72% |
| 106 | 4.54 to 4.65 | 0.76 | 0.23 | 0.956 | Se 70% |
| 107 | 4.60 to 4.67 | 0.68 | 0.22 | 0.955 | Se 69% |
| 108 | 4.64 to 4.71 | 0.72 | 0.22 | 0.955 | Se 66% |
| 109 | 4.74 to 4.79 | 0.72 | 0.15 | 0.953 | Se 67% |
| 110 | 4.79 to 4.84 | 0.77 | 0.14 | 0.952 | Se 63% |
| 111 | 4.83 to 4.87 | 0.70 | 0.17 | 0.951 | Se 57% |
| 112 | 4.86 to 4.91 | 0.71 | 0.13 | 0.951 | Se 61% |
| 113 | 4.89 to 4.97 | 0.73 | 0.17 | 0.950 | Se 65% |
| 114 | 4.94 to 5.05 | 0.80 | 0.20 | 0.948 | Se 51% |
| 115 | 5.00 to 5.11 | 0.69 | 0.18 | 0.947 | Se 53% |
| 116 | 5.07 to 5.15 | 0.59 | 0.15 | 0.946 | Se 57% |
| 117 | 5.12 to 5.17 | 0.67 | 0.20 | 0.945 | Se 50% |
| 118 | 5.17 to 5.24 | 0.51 | 0.30 | 0.944 | Se 41% |
| 119 | 5.22 to 5.27 | 0.72 | 0.20 | 0.943 | Se 48% |
| 120 | 5.25 to 5.31 | 0.64 | 0.16 | 0.942 | Se 56% |
| 121 | 5.30 to 5.41 | 0.65 | 0.16 | 0.941 | Se 51% |
| 122 | 5.36 to 5.47 | 0.64 | 0.07 | 0.940 | Se 54% |
| 123 | 5.38 to 5.48 | 0.63 | 0.09 | 0.939 | Se 52% |
| 124 | 5.44 to 5.50 | 0.65 | 0.08 | 0.939 | Se 54% |
| 125 | 5.50 to 5.55 | 0.55 | 0.06 | 0.938 | Se 58% |
| 126 | 5.54 to 5.65 | 0.62 | 0.02 | 0.936 | Se 53% |
| 127 | 5.64 to 5.79 | 0.59 | 0.03 | 0.933 | Se 52% |
| 128 | 5.69 to 5.81 | 0.62 | 0.02 | 0.932 | Se 54% |
| 129 | 5.80 to 5.87 | 0.65 | 0.03 | 0.930 | Se 62% |
| 130 | 5.87 to 5.95 | 0.70 | 0.04 | 0.929 | Se 39% |
| 131 | 5.92 to 6.01 | 0.70 | 0.05 | 0.928 | Cl 38% |
| 132 | 5.95 to 6.06 | 0.72 | 0.03 | 0.927 | Se 66% |
| 133 | 6.02 to 6.10 | 0.69 | 0.07 | 0.926 | Se 40% |
| 134 | 6.09 to 6.12 | 0.63 | 0.06 | 0.924 | Se 88% |
| 135 | 6.11 to 6.14 | 0.57 | 0.04 | 0.924 | Se 87% |
| 136 | 6.15 to 6.19 | 0.60 | 0.04 | 0.923 | Se 89% |
| 137 | 6.17 to 6.22 | 0.60 | 0.05 | 0.922 | Se 87% |
| 138 | 6.22 to 6.27 | 0.56 | 0.05 | 0.921 | Se 73% |
| 139 | 6.25 to 6.30 | 0.55 | 0.09 | 0.920 | Se 79% |
| 140 | 6.27 to 6.32 | 0.48 | 0.03 | 0.919 | Se 58% |
| 141 | 6.32 to 6.37 | 0.46 | 0.03 | 0.919 | Se 72% |
| 142 | 6.35 to 6.41 | 0.49 | 0.03 | 0.917 | Se 76% |
| 143 | 6.41 to 6.46 | 0.53 | 0.07 | 0.916 | Se 73% |
| 144 | 6.44 to 6.49 | 0.51 | 0.04 | 0.915 | Se 72% |
| 145 | 6.49 to 6.58 | 0.54 | 0.02 | 0.914 | Se 58% |
| 146 | 6.54 to 6.66 | 0.63 | 0.04 | 0.912 | Se 55% |
| 147 | 6.55 to 6.78 | 0.63 | 0.08 | 0.910 | Se 55% |
| 148 | 6.68 to 6.87 | 0.67 | 0.05 | 0.908 | Se 48% |
| 149 | 6.71 to 6.97 | 0.74 | 0.03 | 0.906 | Se 48% |
| 150 | 6.97 to 7.17 | 0.70 | 0.02 | 0.900 | Ge 49% |
| 151 | 7.02 to 7.33 | 0.69 | 0.03 | 0.897 | Ge 50% |
| 152 | 7.19 to 7.40 | 0.68 | 0.02 | 0.894 | Ge 56% |
| 153 | 7.34 to 7.43 | 0.64 | 0.02 | 0.892 | Ge 57% |
| 154 | 7.36 to 7.46 | 0.62 | 0.02 | 0.891 | Ge 57% |
| 155 | 7.42 to 7.51 | 0.63 | 0.02 | 0.890 | Ge 59% |
| 156 | 7.47 to 7.54 | 0.60 | 0.03 | 0.888 | Ge 49% |
| 157 | 7.52 to 7.60 | 0.60 | 0.05 | 0.887 | Ge 41% |
| 158 | 7.58 to 7.72 | 0.55 | 0.02 | 0.885 | Ge 37% |
| 159 | 7.78 to 7.83 | 0.58 | 0.04 | 0.880 | Ge 41% |
| 160 | 7.83 to 7.95 | 0.55 | 0.05 | 0.878 | Li 51% |
| 161 | 8.05 to 8.12 | 0.64 | 0.02 | 0.872 | Ge 47% |
| 162 | 8.14 to 8.22 | 0.54 | 0.03 | 0.869 | Ge 37% |
| 163 | 8.18 to 8.30 | 0.55 | 0.03 | 0.867 | Ge 40% |
| 164 | 8.27 to 8.35 | 0.61 | 0.03 | 0.865 | Ge 47% |
| 165 | 8.32 to 8.43 | 0.64 | 0.08 | 0.863 | Ge 40% |
| 166 | 8.40 to 8.53 | 0.58 | 0.04 | 0.860 | Ge 51% |
| 167 | 8.46 to 8.57 | 0.67 | 0.09 | 0.859 | Ge 45% |
| 168 | 8.57 to 8.65 | 0.88 | 0.26 | 0.856 | Ge 33% |
| 169 | 8.66 to 8.86 | 0.42 | 0.06 | 0.852 | Ge 57% |
| 170 | 8.71 to 8.93 | 0.55 | 0.10 | 0.849 | Ge 51% |
| 171 | 8.80 to 8.97 | 0.42 | 0.11 | 0.847 | Ge 56% |
| 172 | 8.96 to 9.08 | 0.32 | 0.08 | 0.843 | Ge 58% |
| 173 | 9.06 to 9.17 | 0.38 | 0.07 | 0.840 | Ge 58% |
| 174 | 9.15 to 9.26 | 0.39 | 0.03 | 0.837 | Ge 59% |
| 175 | 9.21 to 9.30 | 0.32 | 0.04 | 0.836 | Ge 59% |
| 176 | 9.25 to 9.36 | 0.34 | 0.03 | 0.834 | Ge 58% |
| 177 | 9.35 to 9.39 | 0.32 | 0.03 | 0.832 | Ge 59% |
| 178 | 9.37 to 9.48 | 0.34 | 0.04 | 0.831 | Ge 57% |
| 179 | 9.42 to 9.50 | 0.41 | 0.05 | 0.829 | Ge 48% |
| 180 | 9.52 to 9.56 | 0.26 | 0.03 | 0.827 | Li 45% |
| 181 | 9.54 to 9.62 | 0.32 | 0.05 | 0.825 | Ge 49% |
| 182 | 9.61 to 9.65 | 0.35 | 0.03 | 0.823 | Ge 57% |
| 183 | 9.63 to 9.74 | 0.32 | 0.03 | 0.822 | Ge 51% |
| 184 | 9.66 to 9.79 | 0.32 | 0.04 | 0.821 | Ge 47% |
| 185 | 9.74 to 9.81 | 0.33 | 0.03 | 0.819 | Ge 48% |
| 186 | 9.78 to 9.89 | 0.35 | 0.07 | 0.817 | Ge 50% |
| 187 | 9.94 to 10.03 | 0.54 | 0.05 | 0.812 | Ge 38% |
| 188 | 10.07 to 10.22 | 0.31 | 0.04 | 0.807 | Li 38% |
| 189 | 10.18 to 10.38 | 0.74 | 0.07 | 0.803 | Li 46% |
| 190 | 10.50 to 10.61 | 0.79 | 0.02 | 0.794 | Li 67% |
| 191 | 11.35 to 11.42 | −0.32 | 0.01 | 0.765 | Li 84% |
| 192 | 12.78 to 12.87 | −0.20 | 0.01 | 0.712 | Li 88% |

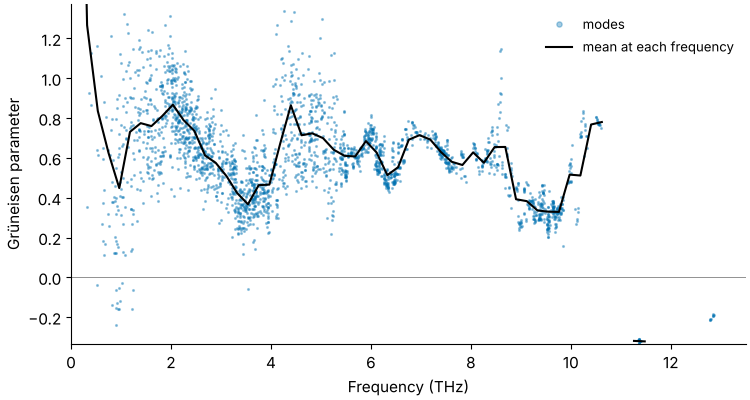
The volume Grüneisen parameters of 2,500 modes of F3 picked at random from the mesh, of which 18 lie outside the plot. A positive one softens as the crystal swells. Modes with a negative one hold 1.3% of the heat capacity at 300 K.

#### Expansion to first order

Warming at a fixed cell builds up a thermal pressure, positive in compression, whose slope with temperature is Σ c·γᵢ/V over the modes, where c is a mode's heat capacity. Letting the cell yield turns that into α = S·Σ c·γ/V. At 300 K, Cv = 2.8207 k per atom and V = 30.398 Å³ per atom, so Cv/V = 1.2811 MPa/K.

| Direction | γ, weighted by heat capacity | Thermal pressure's slope (MPa/K) | α (10⁻⁶/K) |
| --- | --- | --- | --- |
| xx | 0.664 | 0.851 | 22.44 |
| yy | 0.310 | 0.397 | 2.86 |
| zz | 0.856 | 1.097 | 11.76 |
| yz | 0.020 | 0.026 | 3.13 |
| xz | 0.029 | 0.037 | 1.35 |
| xy | −0.151 | −0.194 | −17.78 |

The first three add up to a volume coefficient of 37.1×10⁻⁶/K, and the shears are engineering strains. The tensor's principal values are −0.8, 12.0, 25.9×10⁻⁶/K. Zero-point motion alone swells the static cell by 0.38% in volume. The heat capacity at constant pressure adds T·V·α·C·α, which is 0.0242 k per atom at 300 K.

| T (K) | γ = αBV/Cv | α along a (10⁻⁶/K) | along b | along c | α volume | Volume over the static one (%) | Cp (J/(K mol of atoms)) |
| --- | --- | --- | --- | --- | --- | --- | --- |
| 30 | 0.758 | 9.07 | 4.29 | 1.37 | 9.46 | 0.389 | 4.395 |
| 40 | 0.714 | 11.95 | 6.09 | 2.37 | 13.62 | 0.400 | 6.729 |
| 50 | 0.681 | 14.12 | 7.54 | 3.43 | 17.17 | 0.416 | 8.889 |
| 75 | 0.631 | 17.51 | 9.98 | 5.91 | 23.78 | 0.467 | 13.298 |
| 100 | 0.604 | 19.32 | 11.44 | 7.76 | 28.09 | 0.533 | 16.429 |
| 125 | 0.588 | 20.38 | 12.38 | 9.03 | 30.93 | 0.607 | 18.605 |
| 150 | 0.578 | 21.06 | 13.01 | 9.88 | 32.86 | 0.686 | 20.125 |
| 200 | 0.566 | 21.82 | 13.76 | 10.89 | 35.13 | 0.857 | 21.992 |
| 250 | 0.560 | 22.20 | 14.16 | 11.43 | 36.35 | 1.036 | 23.026 |
| 300 | 0.557 | 22.43 | 14.40 | 11.74 | 37.05 | 1.220 | 23.654 |
| 350 | 0.555 | 22.56 | 14.55 | 11.93 | 37.50 | 1.406 | 24.066 |
| 400 | 0.553 | 22.66 | 14.65 | 12.06 | 37.80 | 1.594 | 24.355 |
| 450 | 0.552 | 22.72 | 14.72 | 12.15 | 38.01 | 1.784 | 24.568 |
| 500 | 0.552 | 22.77 | 14.77 | 12.22 | 38.16 | 1.974 | 24.733 |
| 600 | 0.551 | 22.83 | 14.83 | 12.31 | 38.36 | 2.357 | 24.977 |
| 700 | 0.550 | 22.86 | 14.88 | 12.36 | 38.48 | 2.741 | 25.154 |
| 800 | 0.550 | 22.89 | 14.90 | 12.39 | 38.56 | 3.127 | 25.295 |
| 900 | 0.549 | 22.90 | 14.92 | 12.42 | 38.61 | 3.512 | 25.416 |
| 1000 | 0.549 | 22.91 | 14.93 | 12.43 | 38.65 | 3.899 | 25.523 |

Under 30 K the mesh is too coarse for the few modes that count.

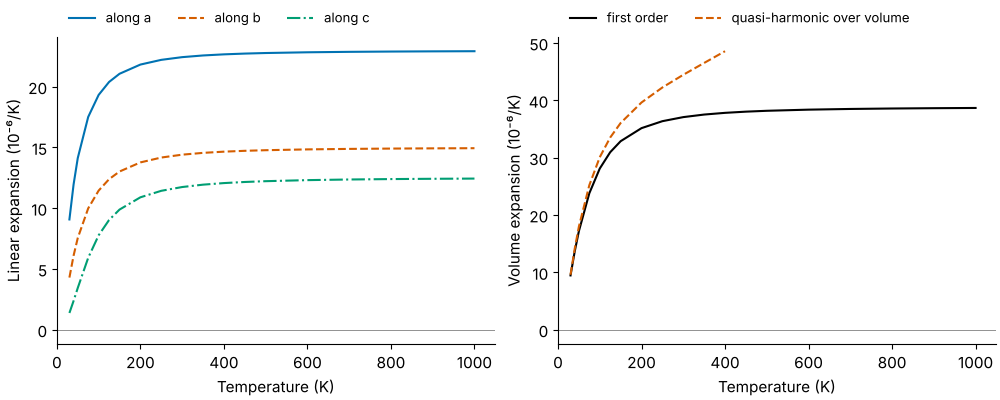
The coefficients of thermal expansion of F3, along the conventional cell's axes to first order (left) and of its volume (right). The quasi-harmonic curve ends where its least free energy leaves the volumes in the fit, or at 1,000 K.

#### The quasi-harmonic approximation over volume

At each of these volumes the cell's shape and the atoms were relaxed in the static potential, and the phonons were calculated again. Energies are in meV per atom, the static one being measured from the static minimum.

| Change (%) | Volume (Å³/atom) | Static energy | Static pressure (GPa) | Lowest mode (THz) | Mean (THz) | Phonons' free energy at 0 K | 300 K | 600 K | 900 K | In the fit |
| --- | --- | --- | --- | --- | --- | --- | --- | --- | --- | --- |
| −3.5 | 29.334 | 2.43 | 0.762 | 0.06i | 4.866 | 30.19 | −30.96 | −173.22 | −355.23 | yes |
| −2.0 | 29.790 | 0.77 | 0.414 | 0.08i | 4.833 | 29.98 | −31.55 | −174.35 | −356.91 | yes |
| −1.0 | 30.094 | 0.19 | 0.200 | 0.09i | 4.811 | 29.85 | −31.95 | −175.13 | −358.07 | yes |
| 0.0 | 30.398 | 0.00 | 0.000 | 0.09i | 4.789 | 29.71 | −32.38 | −175.95 | −359.30 | yes |
| 1.0 | 30.702 | 0.18 | −0.185 | 0.09i | 4.767 | 29.57 | −32.83 | −176.83 | −360.61 | yes |
| 2.0 | 31.006 | 0.69 | −0.356 | 0.10i | 4.745 | 29.43 | −33.30 | −177.73 | −361.94 | yes |
| 3.5 | 31.462 | 1.56 | −0.422 | 0.23i | 4.762 | 29.54 | −33.43 | −178.02 | −362.39 | no |
| 5.0 | 31.918 | 3.04 | −0.616 | 0.16i | 4.743 | 29.43 | −33.65 | −178.44 | −363.01 | no |
| 7.0 | 32.526 | 5.84 | −0.856 | 0.14i | 4.713 | 29.24 | −34.32 | −179.74 | −364.95 | no |
| 9.5 | 33.286 | 10.47 | −1.089 | 0.17i | 4.686 | 29.07 | −34.98 | −181.02 | −366.85 | no |

Modes that are imaginary or under 0.1 THz are left out of the sums, and take their entropy with them. So the fit uses the longest run of volumes round the static one in which a real lowest mode keeps a third of its frequency, the share that is left out changes by under 0.05%, the cell relaxed, and the results lie on smooth curves.

The static energy is fitted by a third-order Birch–Murnaghan curve, which gives the calculated pressures within 0.01 GPa, and the phonons' free energy by a parabola, which misses it at 300 K by at most 0.006 meV per atom. Their sum F is least at the equilibrium volume. There B = V·∂²F/∂V², α = (∂s/∂V)/B with s the entropy, and Cp = Cv + T·V·B·α².

| T (K) | Volume (Å³/atom) | B (GPa) | α volume (10⁻⁶/K) | The same to first order | Cp (J/(K mol of atoms)) |
| --- | --- | --- | --- | --- | --- |
| 0 | 30.5152 | 18.8 | 0.0 | 0.0 | 0.000 |
| 50 | 30.5269 | 18.6 | 18.0 | 17.2 | 8.912 |
| 75 | 30.5432 | 18.5 | 25.2 | 23.8 | 13.318 |
| 100 | 30.5645 | 18.3 | 30.1 | 28.1 | 16.444 |
| 125 | 30.5887 | 18.1 | 33.5 | 30.9 | 18.616 |
| 150 | 30.6155 | 17.9 | 36.0 | 32.9 | 20.131 |
| 200 | 30.6736 | 17.5 | 39.6 | 35.1 | 21.991 |
| 250 | 30.7367 | 17.1 | 42.2 | 36.3 | 23.022 |
| 300 | 30.8031 | 16.7 | 44.4 | 37.1 | 23.651 |
| 350 | 30.8734 | 16.3 | 46.5 | 37.5 | 24.069 |
| 400 | 30.9469 | 15.9 | 48.5 | 37.8 | 24.367 |

By 450 K the least free energy has left the volumes in the fit, and no value is given.

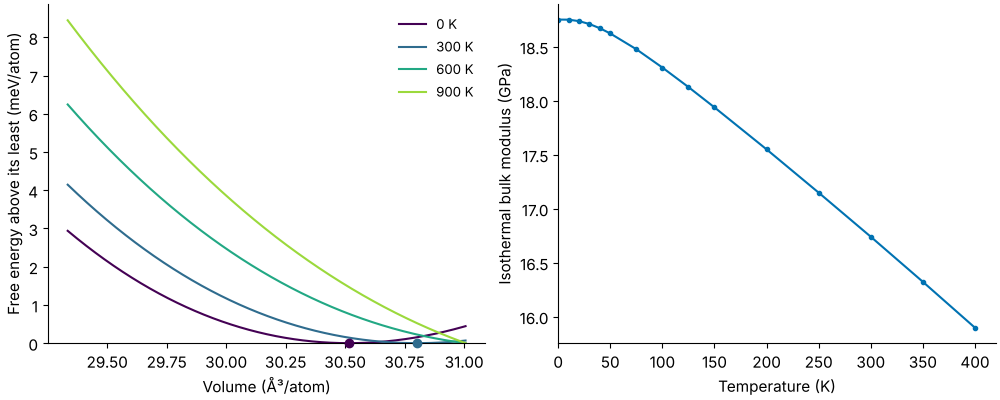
The fitted quasi-harmonic free energy of F3 against volume, each curve measured from its own lowest value, with a dot on each minimum that lies inside the range (left). The bulk modulus is the curvature at the minimum (right).

#### Error bars

The first-order calculation was repeated with a supercell of 768 atoms, a mesh of 6×6×4 and strains of ±1.0%. Its lowest mode is 0.19 THz. At 300 K the two runs give the following.

| Run | α along a (10⁻⁶/K) | along b | along c | α volume | γ = αBV/Cv | Static B (GPa) | Cp (J/(K mol of atoms)) | Entropy (J/(K mol of atoms)) |
| --- | --- | --- | --- | --- | --- | --- | --- | --- |
| Main | 22.43 | 14.40 | 11.74 | 37.05 | 0.56 | 19.25 | 23.65 | 36.92 |
| Repeated | 21.68 | 13.57 | 11.96 | 35.84 | 0.54 | 19.22 | 23.65 | 36.93 |

The fit over volume was repeated without an outer volume.

| Fit | B (GPa) | α volume (10⁻⁶/K) |
| --- | --- | --- |
| All volumes | 16.74 | 44.43 |
| Without the smallest | 16.47 | 45.49 |

| Value | Source | Arithmetic | Change |
| --- | --- | --- | --- |
| Volume expansion, first order (10⁻⁶/K) | supercell, mesh and strain | 35.84 − 37.05 | −1.21 |
| Volume expansion, first order (10⁻⁶/K) | the two theories | 44.43 − 37.05 | 7.38 |
| Volume expansion, quasi-harmonic over volume (10⁻⁶/K) | the two theories | 37.05 − 44.43 | −7.38 |
| Volume expansion, quasi-harmonic over volume (10⁻⁶/K) | the fit's range | 45.49 − 44.43 | 1.06 |
| Grüneisen parameter, αBV/Cv | supercell, mesh and strain | 0.54 − 0.56 | −0.02 |
| Grüneisen parameter, αBV/Cv | the two theories | 7.38 × 0.0150, which is BV/Cv in 10⁶ K | 0.11 |
| Cp (J/(K mol of atoms)) | supercell, mesh and strain | 23.65 − 23.65 | 0.00 |
| Cp (J/(K mol of atoms)) | the expansion's bar | 2 × 7.48/38.66 × 0.20, which is Cp − Cv; 38.66 is the sum of the principal expansions without their signs | 0.08 |
| Vibrational entropy (J/(K mol of atoms)) | supercell, mesh and strain | 36.93 − 36.92 | 0.01 |
| Static bulk modulus (GPa) | supercell, mesh and strain | 19.22 − 19.25 | −0.03 |
| Bulk modulus, quasi-harmonic over volume (GPa) | the fit's range | 16.47 − 16.74 | −0.27 |

A value's bar is the root of the sum of the squares of its changes, and at least one in the last place that is printed.

### The polymorph's values

| At 300 K | Value | Error bar | The bar covers |
| --- | --- | --- | --- |
| Volume expansion, first order (10⁻⁶/K) | 37.1 | ±7.5 | supercell, mesh and strain; the two theories |
| Volume expansion, quasi-harmonic over volume (10⁻⁶/K) | 44.4 | ±7.5 | the two theories; the fit's range |
| Grüneisen parameter, αBV/Cv | 0.56 | ±0.11 | supercell, mesh and strain; the two theories |
| Cp (J/(K mol of atoms)) | 23.65 | ±0.08 | supercell, mesh and strain; the expansion's bar |
| Vibrational entropy (J/(K mol of atoms)) | 36.92 | ±0.01 | supercell, mesh and strain |
| Static bulk modulus (GPa) | 19.3 | ±0.1 | supercell, mesh and strain |
| Bulk modulus, quasi-harmonic over volume (GPa) | 16.7 | ±0.3 | the fit's range |
| Cp (J/(g K)) | 0.316 | ±0.001 | supercell, mesh and strain; the expansion's bar |
| Debye temperature of the hot limit, from the mean square frequency (K) | 341 | not calculated | nothing |

The linear expansion of F3 at 300 K, to first order and in 10⁻⁶/K, is:

| Run | Along a | Along b | Along c | Least principal value | Middle | Greatest |
| --- | --- | --- | --- | --- | --- | --- |
| Main | 22.4 | 14.4 | 11.7 | −0.8 | 12.0 | 25.9 |
| Repeated with other settings | 21.7 | 13.6 | 12.0 | −1.4 | 12.3 | 25.0 |

As a test, six supercells were drawn from the harmonic phonons' own distribution of displacements, with zero-point motion. This is the rms force that the harmonic constants miss in them, as a share of the whole, at the first of 100, 300 and 600 K where it passes 40%. The test's supercell is smaller than the phonons', and has harmonic constants of its own. A large share need not shift an element's mean frequency much.

| T (K) | All atoms of F3 | Li | Cl | Ge | Se | Y | La |
| --- | --- | --- | --- | --- | --- | --- | --- |
| 300 | 25% | 64% | 47% | 20% | 23% | 26% | 26% |

No bar covers anharmonicity beyond the quasi-harmonic level or the functional's error. With the force constants interpolated between the supercell's own wave vectors, F3 has imaginary modes down to 0.20i THz, which are left out of any sum that meets them. At q = (1/2, 1/2, 0) in the conventional cell's reciprocal axes, interpolation gives 0.20i THz, and a supercell that holds that wave vector gives 0.42 THz. So that mode is an artefact of the interpolation. For Li in F3 64% of the rms force isn't harmonic at 300 K, so that element's motion is rough from there. No separate long-range electric term is added to the phonons, so the splitting of longitudinal from transverse optical modes is missing at Γ and rough near it. Values above room temperature assume that the phase survives.

## Thermal conductivity of the lattice of polymorph F3

The phonons here are calculated in the learned interatomic potential that was used for the structure search.

Phonons carry heat in two ways. Each mode travels as a particle until it is scattered, which gives κ = Σ c·v·v·τ/V from its heat capacity c, group velocity v and lifetime τ. Where branches lie closer together than their widths, heat also passes between them like a wave. That second part, the coherence, comes from the terms of the Green–Kubo formula that join two different branches at one wave vector, each weighted by a Lorentzian of their difference in frequency with the sum of their widths. It is negligible in simple crystals, but its share grows with temperature, and it can dominate in large or soft cells. Both need the modes' widths, and so the cubic part of the energy.

Polymorph F3 is an ensemble of orderings, and the values are those of ordering F3-1 (P1, 64 atoms) alone. It stands for 93% of the weight at 300 K, which is its own and that of any other orderings that weren't calculated and are assigned to it. It is periodic, so disorder among the sites isn't included.

### Polymorph F3

The structure (64 atoms in the primitive cell) is at rest in the potential, and its harmonic constants come from a supercell of 1152 atoms.

#### How anharmonic it is

Six supercells were drawn at each temperature from the harmonic phonons' own distribution of displacements, with zero-point motion and without modes under 0.3 THz. The measure is the rms of the force that the harmonic constants miss, over the rms of the whole force. The test's supercell is smaller than the phonons', and has harmonic constants of its own. Perturbation theory is taken here to be rough where that passes 0.4.

| T (K) | All atoms | Li | Cl | Ge | Se | Y | La |
| --- | --- | --- | --- | --- | --- | --- | --- |
| 100 | 0.152 | 0.356 | 0.296 | 0.128 | 0.142 | 0.157 | 0.148 |
| 300 | 0.252 | 0.642 | 0.466 | 0.197 | 0.234 | 0.265 | 0.258 |
| 600 | 0.323 | 0.751 | 0.562 | 0.268 | 0.294 | 0.311 | 0.392 |

#### Third-order force constants

Each atom of the primitive cell was moved by ±0.03 Å along each axis, together with each atom within 6.99 Å of it, in a supercell of 192 atoms. That took 113,400 supercells. From the force F on a third atom, Φ = −[F(+,+) − F(+,−) − F(−,+) + F(−,−)]/(4h²), where h is the step. The constants were kept for the 76,918 ordered sets of three atoms, the first in the primitive cell, that all lie within that range of one another. They should not depend on the order of the three, and averaging over the orders changed them by 1.09%. They should also sum to zero over any one atom, since moving the whole crystal costs nothing. The cut-off breaks that rule slightly, and restoring it changed them by 0.84%.

#### Widths

A mode decays into two others, or merges with one, at a rate given by the golden rule, and its width is that rate over 2π. The sum runs over a mesh of 48 wave vectors, of which 26 are distinct, with tetrahedra for the conservation of energy. Natural isotopes add a width that doesn't depend on temperature. Widths here are full widths in THz, and a lifetime is τ = 1/(2π × width). These are the optical modes at Γ. The rule fails for a mode that is wider than its frequency, and overstates the isotopes' width in a flat branch. No separate long-range electric term is added to the phonons, so the splitting of longitudinal from transverse optical modes is missing at Γ and rough near it.

| Mode | THz | Width at 100 K | 300 K | 600 K | From isotopes | Lifetime at 300 K (ps) |
| --- | --- | --- | --- | --- | --- | --- |
| 4 | 0.91 | 0.0216 | 0.0695 | 0.1403 | 0.0004 | 2.28 |
| 5 | 0.99 | 0.0126 | 0.0412 | 0.0832 | 0.0003 | 3.84 |
| 6 | 1.01 | 0.0161 | 0.0540 | 0.1094 | 0.0002 | 2.94 |
| 7 | 1.07 | 0.0224 | 0.0722 | 0.1456 | 0.0001 | 2.20 |
| 8 | 1.15 | 0.0110 | 0.0392 | 0.0803 | 0.0000 | 4.06 |
| 9 | 1.15 | 0.0121 | 0.0404 | 0.0817 | 0.0001 | 3.93 |
| 10 | 1.22 | 0.0095 | 0.0313 | 0.0633 | 0.0003 | 5.03 |
| 11 | 1.24 | 0.0093 | 0.0309 | 0.0626 | 0.0000 | 5.14 |
| 12 | 1.26 | 0.0253 | 0.0832 | 0.1681 | 0.0003 | 1.90 |
| 13 | 1.31 | 0.0206 | 0.0677 | 0.1367 | 0.0001 | 2.35 |
| 14 | 1.39 | 0.0136 | 0.0456 | 0.0924 | 0.0002 | 3.47 |
| 15 | 1.42 | 0.0174 | 0.0569 | 0.1149 | 0.0002 | 2.79 |
| 16 | 1.49 | 0.0111 | 0.0382 | 0.0777 | 0.0002 | 4.14 |
| 17 | 1.57 | 0.0154 | 0.0580 | 0.1198 | 0.0004 | 2.73 |
| 18 | 1.59 | 0.0189 | 0.0677 | 0.1386 | 0.0003 | 2.34 |
| 19 | 1.67 | 0.0238 | 0.0795 | 0.1609 | 0.0001 | 2.00 |
| 20 | 1.74 | 0.0487 | 0.1529 | 0.3073 | 0.0014 | 1.03 |
| 21 | 1.76 | 0.0269 | 0.0906 | 0.1841 | 0.0002 | 1.75 |
| 22 | 1.82 | 0.0174 | 0.0601 | 0.1223 | 0.0006 | 2.62 |
| 23 | 1.85 | 0.0144 | 0.0504 | 0.1027 | 0.0007 | 3.12 |
| 24 | 1.92 | 0.0179 | 0.0599 | 0.1213 | 0.0005 | 2.63 |
| 25 | 1.96 | 0.0145 | 0.0487 | 0.0988 | 0.0008 | 3.21 |
| 26 | 1.99 | 0.0178 | 0.0604 | 0.1225 | 0.0007 | 2.60 |
| 27 | 2.03 | 0.0178 | 0.0588 | 0.1189 | 0.0013 | 2.65 |
| 28 | 2.05 | 0.0245 | 0.0834 | 0.1690 | 0.0009 | 1.89 |
| 29 | 2.08 | 0.0277 | 0.0883 | 0.1778 | 0.0025 | 1.75 |
| 30 | 2.10 | 0.0099 | 0.0344 | 0.0700 | 0.0011 | 4.49 |
| 31 | 2.12 | 0.0193 | 0.0662 | 0.1348 | 0.0008 | 2.37 |
| 32 | 2.16 | 0.0232 | 0.0743 | 0.1498 | 0.0011 | 2.11 |
| 33 | 2.17 | 0.0235 | 0.0766 | 0.1545 | 0.0012 | 2.05 |
| 34 | 2.19 | 0.0142 | 0.0467 | 0.0944 | 0.0013 | 3.32 |
| 35 | 2.21 | 0.0136 | 0.0450 | 0.0910 | 0.0011 | 3.45 |
| 36 | 2.23 | 0.0174 | 0.0575 | 0.1162 | 0.0016 | 2.70 |
| 37 | 2.26 | 0.0150 | 0.0503 | 0.1019 | 0.0016 | 3.06 |
| 38 | 2.28 | 0.0102 | 0.0357 | 0.0730 | 0.0012 | 4.31 |
| 39 | 2.33 | 0.0170 | 0.0554 | 0.1118 | 0.0009 | 2.83 |
| 40 | 2.34 | 0.0159 | 0.0544 | 0.1108 | 0.0010 | 2.87 |
| 41 | 2.34 | 0.0191 | 0.0618 | 0.1247 | 0.0010 | 2.54 |
| 42 | 2.36 | 0.0166 | 0.0565 | 0.1146 | 0.0015 | 2.74 |
| 43 | 2.39 | 0.0300 | 0.0974 | 0.1968 | 0.0012 | 1.61 |
| 44 | 2.40 | 0.0199 | 0.0662 | 0.1340 | 0.0013 | 2.36 |
| 45 | 2.44 | 0.0213 | 0.0703 | 0.1421 | 0.0008 | 2.24 |
| 46 | 2.46 | 0.0150 | 0.0534 | 0.1092 | 0.0022 | 2.86 |
| 47 | 2.49 | 0.0199 | 0.0643 | 0.1296 | 0.0013 | 2.43 |
| 48 | 2.52 | 0.0348 | 0.1102 | 0.2220 | 0.0012 | 1.43 |
| 49 | 2.56 | 0.0263 | 0.0859 | 0.1735 | 0.0013 | 1.83 |
| 50 | 2.59 | 0.0210 | 0.0695 | 0.1404 | 0.0010 | 2.26 |
| 51 | 2.61 | 0.0198 | 0.0645 | 0.1303 | 0.0013 | 2.42 |
| 52 | 2.63 | 0.0282 | 0.0911 | 0.1840 | 0.0013 | 1.72 |
| 53 | 2.65 | 0.0171 | 0.0633 | 0.1307 | 0.0006 | 2.49 |
| 54 | 2.70 | 0.0296 | 0.1012 | 0.2064 | 0.0021 | 1.54 |
| 55 | 2.75 | 0.0386 | 0.1219 | 0.2456 | 0.0015 | 1.29 |
| 56 | 2.78 | 0.0137 | 0.0450 | 0.0909 | 0.0014 | 3.43 |
| 57 | 2.83 | 0.0299 | 0.1005 | 0.2038 | 0.0021 | 1.55 |
| 58 | 2.88 | 0.0184 | 0.0593 | 0.1196 | 0.0013 | 2.63 |
| 59 | 2.91 | 0.0175 | 0.0589 | 0.1195 | 0.0000 | 2.70 |
| 60 | 2.97 | 0.0239 | 0.0802 | 0.1626 | 0.0035 | 1.90 |
| 61 | 2.98 | 0.0218 | 0.0719 | 0.1453 | 0.0015 | 2.17 |
| 62 | 3.00 | 0.0343 | 0.1085 | 0.2184 | 0.0040 | 1.41 |
| 63 | 3.03 | 0.0208 | 0.0673 | 0.1359 | 0.0004 | 2.35 |
| 64 | 3.11 | 0.0197 | 0.0658 | 0.1332 | 0.0018 | 2.36 |
| 65 | 3.17 | 0.0332 | 0.1097 | 0.2219 | 0.0099 | 1.33 |
| 66 | 3.20 | 0.0255 | 0.0838 | 0.1695 | 0.0023 | 1.85 |
| 67 | 3.24 | 0.0340 | 0.1064 | 0.2141 | 0.0023 | 1.46 |
| 68 | 3.30 | 0.0241 | 0.0763 | 0.1537 | 0.0021 | 2.03 |
| 69 | 3.31 | 0.0217 | 0.0697 | 0.1406 | 0.0028 | 2.19 |
| 70 | 3.33 | 0.0184 | 0.0591 | 0.1191 | 0.0004 | 2.68 |
| 71 | 3.39 | 0.0200 | 0.0634 | 0.1278 | 0.0037 | 2.37 |
| 72 | 3.40 | 0.0299 | 0.0963 | 0.1942 | 0.0047 | 1.58 |
| 73 | 3.43 | 0.0218 | 0.0705 | 0.1424 | 0.0021 | 2.19 |
| 74 | 3.45 | 0.0195 | 0.0628 | 0.1268 | 0.0034 | 2.41 |
| 75 | 3.46 | 0.0199 | 0.0651 | 0.1316 | 0.0029 | 2.34 |
| 76 | 3.49 | 0.0436 | 0.1429 | 0.2891 | 0.0034 | 1.09 |
| 77 | 3.52 | 0.0151 | 0.0495 | 0.1002 | 0.0013 | 3.13 |
| 78 | 3.54 | 0.0138 | 0.0457 | 0.0926 | 0.0017 | 3.36 |
| 79 | 3.60 | 0.0240 | 0.0786 | 0.1589 | 0.0029 | 1.95 |
| 80 | 3.63 | 0.0333 | 0.1065 | 0.2149 | 0.0055 | 1.42 |
| 81 | 3.65 | 0.0284 | 0.0900 | 0.1813 | 0.0051 | 1.67 |
| 82 | 3.66 | 0.0365 | 0.1171 | 0.2366 | 0.0044 | 1.31 |
| 83 | 3.69 | 0.0281 | 0.0868 | 0.1744 | 0.0033 | 1.77 |
| 84 | 3.71 | 0.0323 | 0.1053 | 0.2130 | 0.0051 | 1.44 |
| 85 | 3.72 | 0.0332 | 0.1096 | 0.2220 | 0.0029 | 1.41 |
| 86 | 3.77 | 0.0268 | 0.0869 | 0.1757 | 0.0025 | 1.78 |
| 87 | 3.78 | 0.0228 | 0.0737 | 0.1491 | 0.0026 | 2.09 |
| 88 | 3.84 | 0.0325 | 0.1002 | 0.2013 | 0.0037 | 1.53 |
| 89 | 3.87 | 0.0615 | 0.1966 | 0.3964 | 0.0053 | 0.788 |
| 90 | 3.90 | 0.0339 | 0.1036 | 0.2079 | 0.0031 | 1.49 |
| 91 | 3.94 | 0.0287 | 0.0871 | 0.1746 | 0.0047 | 1.74 |
| 92 | 3.96 | 0.0292 | 0.0872 | 0.1745 | 0.0025 | 1.77 |
| 93 | 4.07 | 0.0480 | 0.1480 | 0.2972 | 0.0025 | 1.06 |
| 94 | 4.14 | 0.0262 | 0.0813 | 0.1634 | 0.0012 | 1.93 |
| 95 | 4.16 | 0.0256 | 0.0787 | 0.1580 | 0.0018 | 1.98 |
| 96 | 4.19 | 0.0259 | 0.0792 | 0.1591 | 0.0011 | 1.98 |
| 97 | 4.25 | 0.0199 | 0.0621 | 0.1248 | 0.0049 | 2.38 |
| 98 | 4.28 | 0.0431 | 0.1383 | 0.2793 | 0.0053 | 1.11 |
| 99 | 4.38 | 0.0279 | 0.0867 | 0.1745 | 0.0085 | 1.67 |
| 100 | 4.40 | 0.0896 | 0.2785 | 0.5603 | 0.0085 | 0.555 |
| 101 | 4.41 | 0.0373 | 0.1113 | 0.2228 | 0.0041 | 1.38 |
| 102 | 4.45 | 0.0525 | 0.1622 | 0.3261 | 0.0094 | 0.927 |
| 103 | 4.46 | 0.0506 | 0.1545 | 0.3104 | 0.0092 | 0.972 |
| 104 | 4.52 | 0.0323 | 0.0977 | 0.1958 | 0.0081 | 1.51 |
| 105 | 4.54 | 0.0560 | 0.1776 | 0.3587 | 0.0125 | 0.837 |
| 106 | 4.60 | 0.0326 | 0.0992 | 0.1991 | 0.0062 | 1.51 |
| 107 | 4.63 | 0.0324 | 0.1000 | 0.2011 | 0.0061 | 1.50 |
| 108 | 4.67 | 0.0438 | 0.1330 | 0.2670 | 0.0061 | 1.14 |
| 109 | 4.74 | 0.0925 | 0.2927 | 0.5911 | 0.0000 | 0.544 |
| 110 | 4.81 | 0.0544 | 0.1594 | 0.3185 | 0.0245 | 0.866 |
| 111 | 4.84 | 0.0568 | 0.1655 | 0.3306 | 0.0069 | 0.923 |
| 112 | 4.86 | 0.0474 | 0.1404 | 0.2810 | 0.0043 | 1.10 |
| 113 | 4.90 | 0.0552 | 0.1709 | 0.3443 | 0.0063 | 0.898 |
| 114 | 5.01 | 0.0802 | 0.2407 | 0.4828 | 0.0123 | 0.629 |
| 115 | 5.07 | 0.0667 | 0.1990 | 0.3987 | 0.0122 | 0.753 |
| 116 | 5.08 | 0.0588 | 0.1748 | 0.3501 | 0.0060 | 0.880 |
| 117 | 5.12 | 0.0423 | 0.1270 | 0.2548 | 0.0094 | 1.17 |
| 118 | 5.19 | 0.0761 | 0.2256 | 0.4519 | 0.0088 | 0.679 |
| 119 | 5.22 | 0.1119 | 0.3597 | 0.7291 | 0.0375 | 0.401 |
| 120 | 5.25 | 0.0468 | 0.1366 | 0.2730 | 0.0104 | 1.08 |
| 121 | 5.30 | 0.0910 | 0.2765 | 0.5558 | 0.0009 | 0.574 |
| 122 | 5.35 | 0.0432 | 0.1232 | 0.2456 | 0.0016 | 1.27 |
| 123 | 5.37 | 0.0410 | 0.1171 | 0.2333 | 0.0014 | 1.34 |
| 124 | 5.44 | 0.0329 | 0.0966 | 0.1934 | 0.0030 | 1.60 |
| 125 | 5.51 | 0.0351 | 0.0999 | 0.1989 | 0.0161 | 1.37 |
| 126 | 5.54 | 0.0275 | 0.0790 | 0.1576 | 0.0000 | 2.01 |
| 127 | 5.71 | 0.0562 | 0.1603 | 0.3194 | 0.0035 | 0.972 |
| 128 | 5.79 | 0.0282 | 0.0834 | 0.1670 | 0.0024 | 1.85 |
| 129 | 5.83 | 0.0296 | 0.0871 | 0.1743 | 0.0000 | 1.83 |
| 130 | 5.91 | 0.0755 | 0.2329 | 0.4692 | 0.0198 | 0.630 |
| 131 | 5.95 | 0.0491 | 0.1456 | 0.2916 | 0.0265 | 0.925 |
| 132 | 6.00 | 0.0237 | 0.0726 | 0.1460 | 0.0157 | 1.80 |
| 133 | 6.06 | 0.0483 | 0.1493 | 0.3005 | 0.0287 | 0.894 |
| 134 | 6.10 | 0.0192 | 0.0594 | 0.1195 | 0.0574 | 1.36 |
| 135 | 6.11 | 0.0233 | 0.0712 | 0.1431 | 0.0152 | 1.84 |
| 136 | 6.15 | 0.0193 | 0.0592 | 0.1190 | 0.0000 | 2.69 |
| 137 | 6.16 | 0.0230 | 0.0691 | 0.1387 | 0.0168 | 1.85 |
| 138 | 6.23 | 0.0189 | 0.0584 | 0.1175 | 0.0545 | 1.41 |
| 139 | 6.26 | 0.0196 | 0.0599 | 0.1204 | 0.0333 | 1.71 |
| 140 | 6.31 | 0.0545 | 0.1775 | 0.3604 | 0.1931 | 0.430 |
| 141 | 6.38 | 0.0293 | 0.0837 | 0.1669 | 0.0225 | 1.50 |
| 142 | 6.40 | 0.0345 | 0.1022 | 0.2048 | 0.0036 | 1.50 |
| 143 | 6.42 | 0.0236 | 0.0711 | 0.1427 | 0.0256 | 1.65 |
| 144 | 6.46 | 0.0259 | 0.0776 | 0.1558 | 0.0106 | 1.80 |
| 145 | 6.50 | 0.0641 | 0.1878 | 0.3763 | 0.0124 | 0.795 |
| 146 | 6.52 | 0.0160 | 0.0497 | 0.1001 | 0.0045 | 2.94 |
| 147 | 6.56 | 0.0402 | 0.1159 | 0.2316 | 0.0037 | 1.33 |
| 148 | 6.68 | 0.0177 | 0.0546 | 0.1097 | 0.0024 | 2.79 |
| 149 | 6.73 | 0.0379 | 0.1044 | 0.2072 | 0.0040 | 1.47 |
| 150 | 7.15 | 0.0279 | 0.0809 | 0.1615 | 0.0265 | 1.48 |
| 151 | 7.19 | 0.0250 | 0.0751 | 0.1507 | 0.0225 | 1.63 |
| 152 | 7.25 | 0.0221 | 0.0680 | 0.1367 | 0.0051 | 2.18 |
| 153 | 7.33 | 0.0217 | 0.0652 | 0.1307 | 0.0042 | 2.30 |
| 154 | 7.37 | 0.0237 | 0.0695 | 0.1390 | 0.0516 | 1.31 |
| 155 | 7.50 | 0.0269 | 0.0803 | 0.1609 | 0.0390 | 1.33 |
| 156 | 7.52 | 0.0430 | 0.1213 | 0.2415 | 0.0017 | 1.29 |
| 157 | 7.55 | 0.0542 | 0.1617 | 0.3251 | 0.0948 | 0.620 |
| 158 | 7.69 | 0.0882 | 0.2828 | 0.5715 | 0.0081 | 0.547 |
| 159 | 7.81 | 0.2150 | 0.7497 | 1.5298 | the rule fails | none |
| 160 | 7.88 | 0.1409 | 0.4790 | 0.9746 | 0.1332 | 0.260 |
| 161 | 8.04 | 0.0432 | 0.1154 | 0.2281 | 0.0000 | 1.38 |
| 162 | 8.15 | 0.0543 | 0.1515 | 0.3014 | 0.0121 | 0.973 |
| 163 | 8.18 | 0.1054 | 0.3300 | 0.6657 | 0.1467 | 0.334 |
| 164 | 8.35 | 0.0350 | 0.0986 | 0.1964 | 0.0197 | 1.34 |
| 165 | 8.43 | 0.0529 | 0.1501 | 0.2991 | 0.0916 | 0.659 |
| 166 | 8.53 | 0.0445 | 0.1261 | 0.2513 | 0.0253 | 1.05 |
| 167 | 8.54 | 0.0258 | 0.0676 | 0.1332 | 0.0612 | 1.24 |
| 168 | 8.63 | 0.0339 | 0.0892 | 0.1759 | 0.0366 | 1.27 |
| 169 | 8.68 | 0.0467 | 0.1315 | 0.2617 | 0.0119 | 1.11 |
| 170 | 8.70 | 0.1050 | 0.3229 | 0.6498 | 0.0066 | 0.483 |
| 171 | 8.77 | 0.0362 | 0.0950 | 0.1873 | 0.0292 | 1.28 |
| 172 | 9.00 | 0.0280 | 0.0743 | 0.1468 | 0.0519 | 1.26 |
| 173 | 9.04 | 0.0204 | 0.0515 | 0.1009 | 0.0000 | 3.09 |
| 174 | 9.19 | 0.0250 | 0.0627 | 0.1230 | 0.0287 | 1.74 |
| 175 | 9.25 | 0.0142 | 0.0346 | 0.0676 | 0.2113 | 0.647 |
| 176 | 9.27 | 0.0268 | 0.0663 | 0.1298 | 0.0624 | 1.24 |
| 177 | 9.36 | 0.0203 | 0.0499 | 0.0975 | 0.0893 | 1.14 |
| 178 | 9.38 | 0.0222 | 0.0539 | 0.1053 | 0.0603 | 1.39 |
| 179 | 9.47 | 0.3584 | 0.9231 | 1.8142 | 0.0985 | 0.156 |
| 180 | 9.52 | 0.1178 | 0.2854 | 0.5570 | 0.0000 | 0.558 |
| 181 | 9.56 | 0.0846 | 0.2057 | 0.4014 | 0.1133 | 0.499 |
| 182 | 9.63 | 0.1173 | 0.2969 | 0.5822 | 0.0112 | 0.517 |
| 183 | 9.68 | 0.1120 | 0.2747 | 0.5367 | 0.0969 | 0.428 |
| 184 | 9.72 | 0.0665 | 0.1630 | 0.3183 | 0.0683 | 0.688 |
| 185 | 9.76 | 0.0729 | 0.1733 | 0.3374 | 0.1949 | 0.432 |
| 186 | 9.78 | 0.0547 | 0.1309 | 0.2550 | 0.0950 | 0.704 |
| 187 | 10.01 | 0.0916 | 0.2257 | 0.4419 | 0.0881 | 0.507 |
| 188 | 10.12 | 0.1089 | 0.2592 | 0.5045 | 0.3377 | 0.267 |
| 189 | 10.18 | 0.1497 | 0.3681 | 0.7192 | 0.0757 | 0.359 |
| 190 | 10.54 | 0.4899 | 1.1898 | 2.3183 | the rule fails | none |
| 191 | 11.35 | 0.1145 | 0.2726 | 0.5301 | the rule fails | none |
| 192 | 12.78 | 0.0744 | 0.1549 | 0.2947 | the rule fails | none |

Over the whole mesh at 300 K, with the branches numbered by frequency and the means weighted by heat capacity:

| Branch | Mean THz | Heat capacity (kJ/(m³ K)) | Mean speed (km/s) | Mean width (THz) | Particle conductivity (mW/(m K)) |
| --- | --- | --- | --- | --- | --- |
| 1 | 0.55 | 6.8 | 1.333 | 0.0272 | 68.9 |
| 2 | 0.66 | 6.9 | 1.033 | 0.0230 | 70.8 |
| 3 | 0.80 | 6.9 | 0.866 | 0.0363 | 22.9 |
| 4 | 0.89 | 7.1 | 0.515 | 0.0440 | 6.1 |
| 5 | 0.94 | 7.1 | 0.497 | 0.0512 | 5.7 |
| 6 | 1.00 | 7.1 | 0.521 | 0.0512 | 3.5 |
| 7 | 1.07 | 7.1 | 0.445 | 0.0502 | 2.9 |
| 8 | 1.12 | 7.1 | 0.437 | 0.0469 | 2.5 |
| 9 | 1.17 | 7.1 | 0.370 | 0.0430 | 3.1 |
| 10 | 1.22 | 7.1 | 0.355 | 0.0461 | 1.8 |
| 11 | 1.26 | 7.1 | 0.468 | 0.0479 | 5.1 |
| 12 | 1.34 | 7.1 | 0.474 | 0.0419 | 3.5 |
| 13 | 1.39 | 7.1 | 0.480 | 0.0518 | 2.9 |
| 14 | 1.45 | 7.1 | 0.400 | 0.0630 | 2.0 |
| 15 | 1.50 | 7.1 | 0.416 | 0.0672 | 1.2 |
| 16 | 1.55 | 7.1 | 0.352 | 0.0732 | 0.9 |
| 17 | 1.59 | 7.1 | 0.281 | 0.0750 | 0.6 |
| 18 | 1.64 | 7.1 | 0.257 | 0.0557 | 0.6 |
| 19 | 1.69 | 7.1 | 0.198 | 0.0782 | 0.3 |
| 20 | 1.74 | 7.1 | 0.225 | 0.0742 | 0.4 |
| 21 | 1.78 | 7.0 | 0.348 | 0.0717 | 1.1 |
| 22 | 1.82 | 7.0 | 0.354 | 0.0710 | 1.4 |
| 23 | 1.86 | 7.0 | 0.295 | 0.0714 | 0.6 |
| 24 | 1.89 | 7.0 | 0.240 | 0.0699 | 0.4 |
| 25 | 1.93 | 7.0 | 0.275 | 0.0675 | 0.7 |
| 26 | 1.96 | 7.0 | 0.275 | 0.0668 | 0.6 |
| 27 | 1.99 | 7.0 | 0.266 | 0.0675 | 0.5 |
| 28 | 2.02 | 7.0 | 0.258 | 0.0657 | 0.5 |
| 29 | 2.04 | 7.0 | 0.243 | 0.0597 | 0.6 |
| 30 | 2.07 | 7.0 | 0.183 | 0.0606 | 0.3 |
| 31 | 2.09 | 7.0 | 0.223 | 0.0617 | 0.5 |
| 32 | 2.11 | 7.0 | 0.201 | 0.0598 | 0.4 |
| 33 | 2.14 | 7.0 | 0.234 | 0.0607 | 0.5 |
| 34 | 2.16 | 7.0 | 0.204 | 0.0547 | 0.4 |
| 35 | 2.18 | 7.0 | 0.258 | 0.0578 | 0.6 |
| 36 | 2.21 | 7.0 | 0.196 | 0.0588 | 0.3 |
| 37 | 2.23 | 7.0 | 0.224 | 0.0563 | 0.5 |
| 38 | 2.25 | 7.0 | 0.198 | 0.0561 | 0.3 |
| 39 | 2.27 | 7.0 | 0.209 | 0.0579 | 0.4 |
| 40 | 2.30 | 7.0 | 0.233 | 0.0607 | 0.5 |
| 41 | 2.32 | 7.0 | 0.187 | 0.0620 | 0.3 |
| 42 | 2.34 | 7.0 | 0.184 | 0.0671 | 0.3 |
| 43 | 2.37 | 7.0 | 0.237 | 0.0700 | 0.5 |
| 44 | 2.40 | 7.0 | 0.214 | 0.0623 | 0.4 |
| 45 | 2.43 | 7.0 | 0.206 | 0.0667 | 0.3 |
| 46 | 2.46 | 7.0 | 0.207 | 0.0666 | 0.3 |
| 47 | 2.48 | 7.0 | 0.224 | 0.0663 | 0.4 |
| 48 | 2.52 | 7.0 | 0.210 | 0.0658 | 0.3 |
| 49 | 2.54 | 7.0 | 0.175 | 0.0682 | 0.2 |
| 50 | 2.58 | 7.0 | 0.205 | 0.0715 | 0.3 |
| 51 | 2.60 | 7.0 | 0.204 | 0.0716 | 0.3 |
| 52 | 2.64 | 7.0 | 0.187 | 0.0815 | 0.2 |
| 53 | 2.67 | 7.0 | 0.190 | 0.0891 | 0.2 |
| 54 | 2.71 | 7.0 | 0.235 | 0.1110 | 0.3 |
| 55 | 2.74 | 7.0 | 0.251 | 0.0952 | 0.3 |
| 56 | 2.78 | 7.0 | 0.218 | 0.0774 | 0.3 |
| 57 | 2.81 | 7.0 | 0.244 | 0.0787 | 0.4 |
| 58 | 2.85 | 7.0 | 0.255 | 0.0793 | 0.4 |
| 59 | 2.88 | 7.0 | 0.221 | 0.0902 | 0.3 |
| 60 | 2.94 | 7.0 | 0.640 | 0.0730 | 2.8 |
| 61 | 2.97 | 7.0 | 0.654 | 0.0788 | 3.1 |
| 62 | 3.01 | 7.0 | 0.475 | 0.0836 | 1.8 |
| 63 | 3.08 | 7.0 | 0.497 | 0.0854 | 1.5 |
| 64 | 3.14 | 6.9 | 0.287 | 0.0801 | 0.5 |
| 65 | 3.18 | 6.9 | 0.342 | 0.0907 | 0.7 |
| 66 | 3.22 | 6.9 | 0.336 | 0.0791 | 0.7 |
| 67 | 3.25 | 6.9 | 0.355 | 0.0863 | 0.8 |
| 68 | 3.28 | 6.9 | 0.343 | 0.0788 | 0.7 |
| 69 | 3.31 | 6.9 | 0.244 | 0.0776 | 0.4 |
| 70 | 3.36 | 6.9 | 0.168 | 0.0820 | 0.2 |
| 71 | 3.38 | 6.9 | 0.147 | 0.0738 | 0.2 |
| 72 | 3.41 | 6.9 | 0.182 | 0.0782 | 0.2 |
| 73 | 3.43 | 6.9 | 0.198 | 0.0825 | 0.3 |
| 74 | 3.46 | 6.9 | 0.201 | 0.0899 | 0.2 |
| 75 | 3.49 | 6.9 | 0.194 | 0.0846 | 0.2 |
| 76 | 3.52 | 6.9 | 0.145 | 0.0868 | 0.1 |
| 77 | 3.55 | 6.9 | 0.232 | 0.0885 | 0.3 |
| 78 | 3.58 | 6.9 | 0.206 | 0.0890 | 0.2 |
| 79 | 3.61 | 6.9 | 0.304 | 0.0921 | 0.6 |
| 80 | 3.63 | 6.9 | 0.169 | 0.0938 | 0.2 |
| 81 | 3.66 | 6.9 | 0.169 | 0.0914 | 0.2 |
| 82 | 3.68 | 6.9 | 0.141 | 0.1046 | 0.1 |
| 83 | 3.70 | 6.9 | 0.143 | 0.1085 | 0.1 |
| 84 | 3.73 | 6.9 | 0.132 | 0.1000 | 0.1 |
| 85 | 3.76 | 6.9 | 0.172 | 0.1033 | 0.1 |
| 86 | 3.80 | 6.9 | 0.234 | 0.1077 | 0.3 |
| 87 | 3.82 | 6.9 | 0.204 | 0.1099 | 0.2 |
| 88 | 3.85 | 6.9 | 0.192 | 0.1151 | 0.2 |
| 89 | 3.88 | 6.9 | 0.196 | 0.1109 | 0.2 |
| 90 | 3.91 | 6.9 | 0.221 | 0.1011 | 0.2 |
| 91 | 3.94 | 6.9 | 0.227 | 0.0989 | 0.3 |
| 92 | 3.98 | 6.9 | 0.325 | 0.0981 | 0.6 |
| 93 | 4.03 | 6.9 | 0.404 | 0.1023 | 1.2 |
| 94 | 4.07 | 6.9 | 0.335 | 0.1012 | 0.6 |
| 95 | 4.12 | 6.8 | 0.354 | 0.1227 | 0.5 |
| 96 | 4.21 | 6.8 | 0.255 | 0.1386 | 0.3 |
| 97 | 4.25 | 6.8 | 0.168 | 0.1181 | 0.1 |
| 98 | 4.30 | 6.8 | 0.263 | 0.1183 | 0.3 |
| 99 | 4.36 | 6.8 | 0.256 | 0.1473 | 0.2 |
| 100 | 4.39 | 6.8 | 0.206 | 0.1356 | 0.2 |
| 101 | 4.43 | 6.8 | 0.205 | 0.1600 | 0.1 |
| 102 | 4.46 | 6.8 | 0.203 | 0.1434 | 0.1 |
| 103 | 4.49 | 6.8 | 0.175 | 0.1270 | 0.1 |
| 104 | 4.52 | 6.8 | 0.232 | 0.1311 | 0.2 |
| 105 | 4.56 | 6.8 | 0.189 | 0.1458 | 0.1 |
| 106 | 4.60 | 6.8 | 0.230 | 0.1558 | 0.2 |
| 107 | 4.64 | 6.8 | 0.158 | 0.1442 | 0.1 |
| 108 | 4.67 | 6.8 | 0.131 | 0.1613 | 0.0 |
| 109 | 4.77 | 6.8 | 0.127 | 0.1889 | 0.0 |
| 110 | 4.81 | 6.8 | 0.142 | 0.2057 | 0.0 |
| 111 | 4.85 | 6.8 | 0.093 | 0.1953 | 0.0 |
| 112 | 4.88 | 6.7 | 0.129 | 0.2073 | 0.0 |
| 113 | 4.92 | 6.7 | 0.206 | 0.2020 | 0.1 |
| 114 | 5.00 | 6.7 | 0.235 | 0.2514 | 0.1 |
| 115 | 5.06 | 6.7 | 0.232 | 0.1914 | 0.1 |
| 116 | 5.11 | 6.7 | 0.191 | 0.1900 | 0.1 |
| 117 | 5.15 | 6.7 | 0.140 | 0.2723 | 0.0 |
| 118 | 5.20 | 6.7 | 0.111 | 0.3583 | 0.0 |
| 119 | 5.25 | 6.7 | 0.113 | 0.3232 | 0.0 |
| 120 | 5.29 | 6.7 | 0.154 | 0.1888 | 0.1 |
| 121 | 5.36 | 6.7 | 0.328 | 0.1634 | 0.3 |
| 122 | 5.41 | 6.7 | 0.328 | 0.1286 | 0.5 |
| 123 | 5.44 | 6.7 | 0.333 | 0.1178 | 0.4 |
| 124 | 5.48 | 6.7 | 0.132 | 0.1253 | 0.1 |
| 125 | 5.50 | 6.7 | 0.252 | 0.1324 | 0.2 |
| 126 | 5.60 | 6.6 | 0.333 | 0.1061 | 0.6 |
| 127 | 5.70 | 6.6 | 0.435 | 0.1343 | 0.7 |
| 128 | 5.73 | 6.6 | 0.481 | 0.1065 | 1.0 |
| 129 | 5.85 | 6.6 | 0.343 | 0.1009 | 0.6 |
| 130 | 5.90 | 6.6 | 0.198 | 0.1755 | 0.2 |
| 131 | 5.95 | 6.6 | 0.114 | 0.2503 | 0.0 |
| 132 | 6.00 | 6.6 | 0.227 | 0.1267 | 0.2 |
| 133 | 6.05 | 6.6 | 0.138 | 0.2542 | 0.0 |
| 134 | 6.10 | 6.6 | 0.095 | 0.1242 | 0.0 |
| 135 | 6.12 | 6.6 | 0.089 | 0.1001 | 0.0 |
| 136 | 6.17 | 6.5 | 0.173 | 0.0890 | 0.1 |
| 137 | 6.19 | 6.5 | 0.251 | 0.1128 | 0.3 |
| 138 | 6.24 | 6.5 | 0.195 | 0.1151 | 0.2 |
| 139 | 6.27 | 6.5 | 0.240 | 0.1249 | 0.2 |
| 140 | 6.31 | 6.5 | 0.127 | 0.1969 | 0.1 |
| 141 | 6.34 | 6.5 | 0.165 | 0.1111 | 0.1 |
| 142 | 6.38 | 6.5 | 0.211 | 0.1283 | 0.1 |
| 143 | 6.43 | 6.5 | 0.152 | 0.1373 | 0.1 |
| 144 | 6.47 | 6.5 | 0.141 | 0.1394 | 0.1 |
| 145 | 6.53 | 6.5 | 0.297 | 0.1417 | 0.3 |
| 146 | 6.61 | 6.5 | 0.197 | 0.0960 | 0.2 |
| 147 | 6.65 | 6.5 | 0.553 | 0.1059 | 1.8 |
| 148 | 6.74 | 6.4 | 0.862 | 0.0813 | 4.5 |
| 149 | 6.85 | 6.4 | 0.489 | 0.0956 | 1.6 |
| 150 | 7.07 | 6.4 | 0.467 | 0.0950 | 1.2 |
| 151 | 7.15 | 6.4 | 0.754 | 0.0983 | 3.1 |
| 152 | 7.29 | 6.3 | 0.373 | 0.1117 | 0.6 |
| 153 | 7.37 | 6.3 | 0.180 | 0.1374 | 0.1 |
| 154 | 7.40 | 6.3 | 0.197 | 0.1466 | 0.1 |
| 155 | 7.45 | 6.3 | 0.141 | 0.1619 | 0.1 |
| 156 | 7.50 | 6.3 | 0.101 | 0.2092 | 0.0 |
| 157 | 7.54 | 6.3 | 0.104 | 0.2488 | 0.0 |
| 158 | 7.63 | 6.3 | 0.248 | 0.2376 | 0.1 |
| 159 | 7.80 | 6.2 | 0.097 | the rule fails | 0.0 |
| 160 | 7.87 | 6.2 | 0.176 | 1.2078 | 0.0 |
| 161 | 8.08 | 6.2 | 0.234 | 0.2006 | 0.1 |
| 162 | 8.17 | 6.2 | 0.155 | 0.3494 | 0.0 |
| 163 | 8.23 | 6.2 | 0.239 | 0.2702 | 0.1 |
| 164 | 8.31 | 6.1 | 0.249 | 0.1701 | 0.2 |
| 165 | 8.39 | 6.1 | 0.165 | 0.2200 | 0.1 |
| 166 | 8.46 | 6.1 | 0.326 | 0.1721 | 0.3 |
| 167 | 8.51 | 6.1 | 0.435 | 0.2193 | 0.3 |
| 168 | 8.61 | 6.1 | 0.137 | 0.4536 | 0.0 |
| 169 | 8.75 | 6.0 | 0.464 | 0.1486 | 0.7 |
| 170 | 8.81 | 6.0 | 0.737 | 0.2293 | 1.3 |
| 171 | 8.90 | 6.0 | 0.162 | 0.1774 | 0.1 |
| 172 | 9.01 | 6.0 | 0.742 | 0.2675 | 1.2 |
| 173 | 9.12 | 6.0 | 0.478 | 0.1249 | 0.7 |
| 174 | 9.20 | 5.9 | 0.390 | 0.1322 | 0.6 |
| 175 | 9.26 | 5.9 | 0.214 | 0.1832 | 0.1 |
| 176 | 9.31 | 5.9 | 0.266 | 0.1564 | 0.2 |
| 177 | 9.37 | 5.9 | 0.120 | 0.2714 | 0.0 |
| 178 | 9.41 | 5.9 | 0.193 | 0.3506 | 0.1 |
| 179 | 9.45 | 5.9 | 0.140 | 0.7903 | 0.0 |
| 180 | 9.54 | 5.9 | 0.127 | 1.3608 | 0.0 |
| 181 | 9.58 | 5.9 | 0.205 | 0.4031 | 0.0 |
| 182 | 9.64 | 5.8 | 0.092 | 0.7809 | 0.0 |
| 183 | 9.68 | 5.8 | 0.301 | 0.3013 | 0.1 |
| 184 | 9.72 | 5.8 | 0.264 | 0.3788 | 0.1 |
| 185 | 9.77 | 5.8 | 0.194 | 0.3209 | 0.0 |
| 186 | 9.84 | 5.8 | 0.220 | 0.2702 | 0.1 |
| 187 | 9.98 | 5.8 | 0.168 | 0.5973 | 0.0 |
| 188 | 10.13 | 5.7 | 0.238 | 0.5511 | 0.0 |
| 189 | 10.25 | 5.7 | 0.327 | 0.5371 | 0.1 |
| 190 | 10.53 | 5.6 | 0.182 | the rule fails | 0.0 |
| 191 | 11.37 | 5.4 | 0.110 | the rule fails | 0.0 |
| 192 | 12.82 | 5.1 | 0.190 | the rule fails | 0.0 |

The heat capacity comes to 1.28 MJ/(m³ K), and the last column to 0.273 W/(m K). The mean mode moves at 0.27 km/s and has a width of 0.19 THz, against a mean spacing between branches of 12.87/192 = 0.067 THz. Weighted by the particle conductivity, the median speed is 1.63 km/s, the median lifetime 8.8 ps and the median mean free path 15 nm.

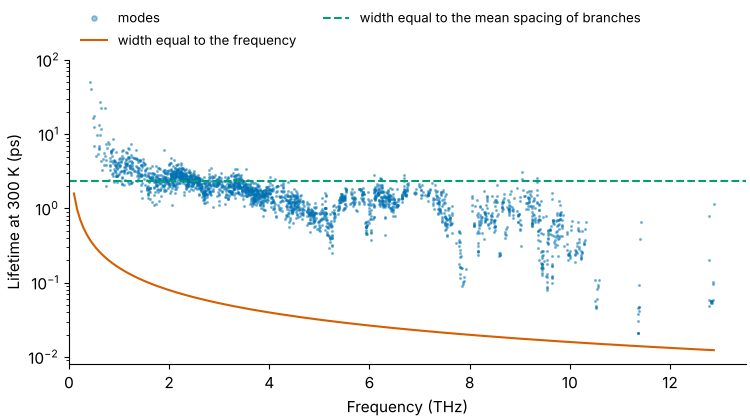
The lifetimes at 300 K of 2,500 modes of F3, picked at random from the mesh's distinct wave vectors. Modes below the dashed line overlap their neighbours, as do some above it where branches crowd. Below the solid line a mode would hardly oscillate, and none of those drawn lies there. The short lifetimes in flat branches from 7.8 THz up are probably artefacts of the rule for isotopes, which fails there.

#### The conductivity

Conductivities are in W/(m K). x, y and z are the Cartesian axes in which the conventional cell's unit vectors are a = (1.000, 0.001, 0.000), b = (−0.465, 0.886, 0.000), c = (−0.003, −0.005, 1.000).

| T (K) | xx | yy | zz | yz | xz | xy | Mean as particles | Mean between branches | Mean in total | Width ÷ frequency, capped at 100%, mean by heat capacity |
| --- | --- | --- | --- | --- | --- | --- | --- | --- | --- | --- |
| 50 | 1.829 | 1.546 | 2.456 | −0.045 | 0.280 | −0.728 | 1.870 | 0.073 | 1.944 | 0.4% |
| 100 | 0.799 | 0.702 | 1.473 | −0.018 | 0.111 | −0.282 | 0.821 | 0.170 | 0.991 | 0.9% |
| 150 | 0.561 | 0.501 | 1.210 | −0.011 | 0.070 | −0.176 | 0.540 | 0.218 | 0.757 | 1.4% |
| 200 | 0.459 | 0.412 | 1.071 | −0.008 | 0.052 | −0.129 | 0.405 | 0.242 | 0.647 | 1.9% |
| 300 | 0.367 | 0.330 | 0.911 | −0.005 | 0.035 | −0.084 | 0.273 | 0.263 | 0.536 | 2.8% |
| 400 | 0.324 | 0.293 | 0.814 | −0.004 | 0.026 | −0.063 | 0.206 | 0.271 | 0.477 | 3.7% |
| 500 | 0.300 | 0.272 | 0.747 | −0.004 | 0.022 | −0.050 | 0.166 | 0.274 | 0.440 | 4.7% |
| 600 | 0.285 | 0.259 | 0.696 | −0.003 | 0.018 | −0.042 | 0.138 | 0.275 | 0.413 | 5.6% |
| 750 | 0.272 | 0.247 | 0.639 | −0.003 | 0.015 | −0.033 | 0.111 | 0.275 | 0.386 | 7.0% |
| 900 | 0.264 | 0.240 | 0.596 | −0.003 | 0.013 | −0.028 | 0.093 | 0.274 | 0.367 | 8.4% |

At 300 K the principal values are 0.262, 0.433 and 0.913, and the terms between branches give 49% of the mean. From 300 to 600 K the mean goes as T to the power −0.37, where particles with a classical heat capacity would give −1. The value at 50 K hangs on few modes, and is the least sure.

With the heat capacity C, the mean conductivity gives the diffusivity κ/C, which sets how fast a change of temperature spreads, and the effusivity √(κC), which sets how much heat a surface takes up.

| T (K) | κ (W/(m K)) | C (MJ/(m³ K)) | Diffusivity (mm²/s) | Effusivity (W √s/(m² K)) |
| --- | --- | --- | --- | --- |
| 100 | 0.991 | 0.895 | 1.11 | 940 |
| 300 | 0.536 | 1.28 | 0.418 | 830 |
| 600 | 0.413 | 1.34 | 0.308 | 740 |

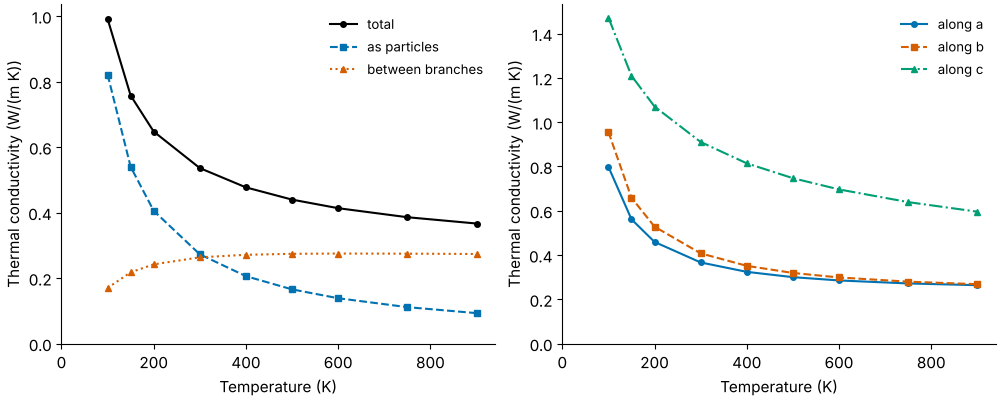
The lattice's thermal conductivity of F3, from the first run (on a mesh, with Lorentzian lines), as the mean over directions with its two parts (left), and in total along the conventional cell's axes (right).

#### Which phonons carry it

| Frequency (THz) | Particle conductivity at 300 K (mW/(m K)) |
| --- | --- |
| 0.00 to 0.64 | 146.2 |
| 0.64 to 1.29 | 46.9 |
| 1.29 to 1.93 | 16.3 |
| 1.93 to 2.58 | 10.2 |
| 2.58 to 3.22 | 13.8 |
| 3.22 to 3.86 | 5.9 |
| 3.86 to 4.51 | 5.0 |
| 4.51 to 5.15 | 1.2 |
| 5.15 to 5.79 | 4.0 |
| 5.79 to 6.44 | 2.3 |
| 6.44 to 7.08 | 10.0 |
| 7.08 to 7.73 | 4.0 |
| 7.73 to 8.37 | 0.5 |
| 8.37 to 9.01 | 3.5 |
| 9.01 to 9.66 | 2.2 |
| 9.66 to 10.30 | 0.4 |
| 10.30 to 10.94 | 0.0 |
| 10.94 to 11.59 | 0.0 |
| 11.59 to 12.23 | 0.0 |
| 12.23 to 12.88 | 0.0 |

| Mean free path up to (nm) | Share of the particle conductivity |
| --- | --- |
| 0.12 | 0.2% |
| 0.24 | 1.0% |
| 0.48 | 4.1% |
| 0.96 | 12.3% |
| 1.9 | 22.4% |
| 3.9 | 32.0% |
| 7.7 | 41.8% |
| 15 | 49.9% |
| 31 | 58.2% |
| 62 | 71.7% |

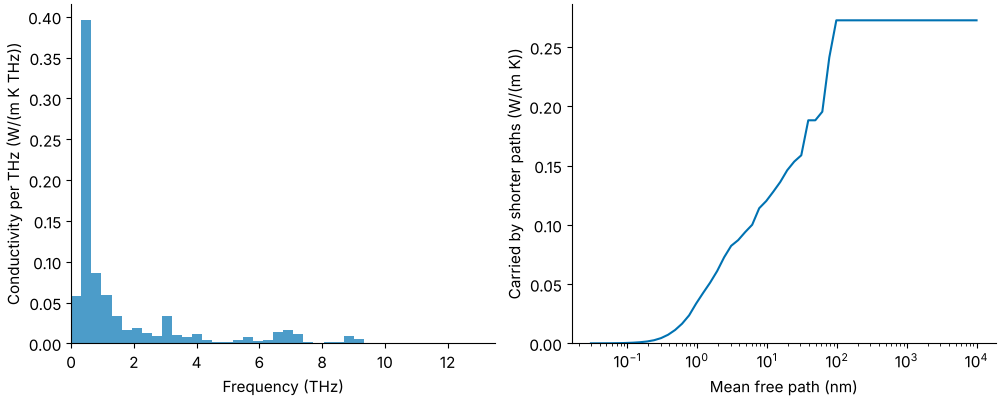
Which phonons of F3 carry the particle part of the conductivity at 300 K, by frequency (left) and accumulated over mean free path (right). Half of it comes from under 0.6 THz, and half from paths shorter than 15 nm.

Walls a distance L apart add a rate of about v/L to each mode. This is the mean conductivity with them, taking the terms between branches as unchanged, beside that of an isotopically pure crystal.

| T (K) | Large crystal | L = 10 nm | L = 30 nm | L = 100 nm | L = 1,000 nm | No isotopes |
| --- | --- | --- | --- | --- | --- | --- |
| 100 | 0.991 | 0.384 | 0.502 | 0.656 | 0.911 | 1.02 |
| 300 | 0.536 | 0.391 | 0.436 | 0.483 | 0.528 | 0.547 |
| 600 | 0.413 | 0.356 | 0.378 | 0.398 | 0.411 | 0.417 |

#### Convergence

At 300 K, as means over directions in W/(m K):

| Run | Wave vectors | Range of the constants (Å) | As particles | Between branches | Total |
| --- | --- | --- | --- | --- | --- |
| Main | 48 | 6.99 | 0.273 | 0.263 | 0.536 |
| Coarser mesh | 18 | 6.99 | 0.143 | 0.285 | 0.428 |
| Coarser mesh and shorter range | 18 | 5.73 | 0.134 | 0.286 | 0.420 |

The runs' differences give an error bar on the mean at 300 K. Where the finer mesh gives more, what a mesh misses is taken to go as its spacing.

| Source | Arithmetic | Change (W/(m K)) |
| --- | --- | --- |
| Mesh, carried on to an endless one | (0.536 − 0.428)/(∛(48/18) − 1) | 0.279 |
| Range of the constants | 0.420 − 0.428 | −0.008 |

The root of the sum of their squares is 0.279 W/(m K).

A finite mesh misses the longest sound waves, and relaxation times treat collisions that keep the crystal momentum as if they resisted the flow. Both tend to make the value too low, and leaving out four-phonon scattering and defects makes it too high.

### The polymorph's values

At 300 K the mean is 0.5 ± 0.3 W/(m K). That bar is the mean's alone, and covers the mesh and the range of the third-order constants, but those constants weren't tested against DFT for F3. It doesn't cover the harmonic supercell's size, four-phonon scattering, the shift of frequencies with temperature or defects, which may matter more.

At 300 K F3 conducts 0.366, 0.407 and 0.910 W/(m K) along its conventional axes a, b and c. Half of its particle part comes from mean free paths under 15 nm, and grains of 30 nm would bring the mean down to 0.436 W/(m K).

In F3 a coarser mesh changes the value at 300 K by −20%, so it isn't converged to better than that. With the force constants interpolated between the supercell's own wave vectors, F3 has imaginary modes down to 0.20i THz, which are left out of any sum that meets them. At q = (1/2, 1/2, 0) in the conventional cell's reciprocal axes, interpolation gives 0.20i THz, and a supercell that holds that wave vector gives 0.42 THz. So that mode is an artefact of the interpolation. For Li in F3 64% of the rms force isn't harmonic at 300 K, so that element's motion is rough from there. No separate long-range electric term is added to the phonons, so the splitting of longitudinal from transverse optical modes is missing at Γ and rough near it. The values are for a perfect crystal, and assume that the phase survives at each temperature.



## Powder patterns and thermal motion of polymorph F3

DFT here is VASP in r²SCAN+rVV10.

The phonons here are calculated in the learned interatomic potential that was used for the structure search.

A powder pattern is how a laboratory would recognise the phase. The lines' places follow from the cell by Bragg's law, λ = 2d sin θ, and their strengths from the structure factor F = Σ f·exp(−2π² g·U·g)·exp(2πi g·r), summed over the atoms. Here g is the reciprocal vector of length 1/d, r an atom's place, U its tensor of mean square displacements, and f its scattering strength. For X-rays f starts at the atomic number and falls with sin θ/λ, and for neutrons it's a fixed length, which doesn't grow with the atomic number. Both come from standard tables for neutral, natural atoms. The wavelength is set to λ = 1.5406 Å (copper Kα₁) throughout.

Polymorph F3 is an ensemble of orderings, and the values are those of ordering F3-1 (P1, 64 atoms) alone. It stands for 93% of the weight at 300 K, which is its own and that of any other orderings that weren't calculated and are assigned to it. It is periodic, so disorder among the sites isn't included.

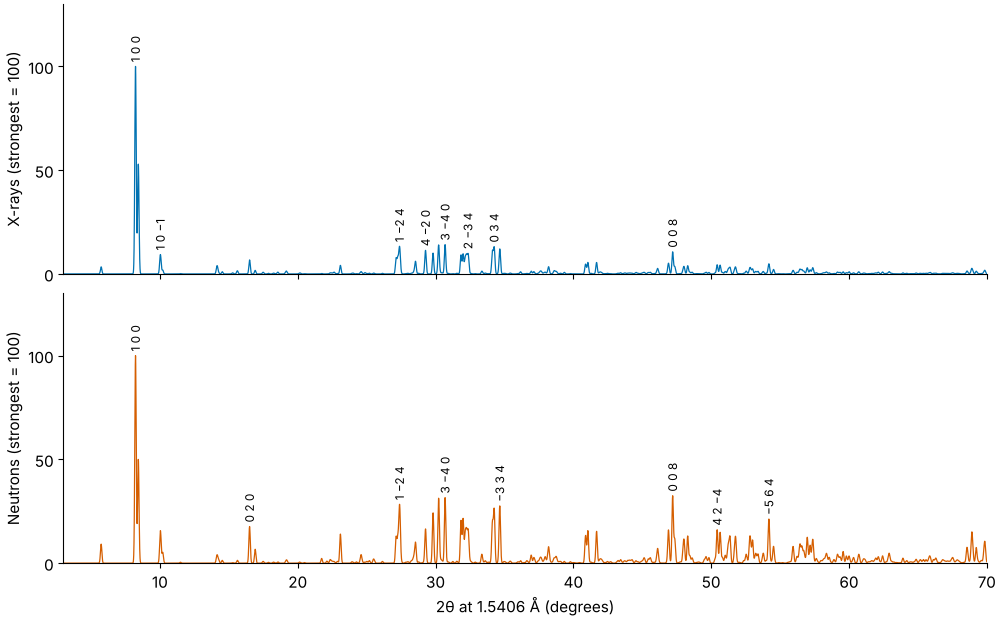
The calculated powder pattern of F3, for X-rays (top) and neutrons (bottom). Lines are given a full width of 0.12°, and some strong peaks are labelled, in the conventional cell of F3, by the reflection that adds the most at their top.

### Polymorph F3

DFT's static cell, in P1, has a = 12.119, b = 12.135 and c = 15.330 Å, with α = 90.1°, β = 90.2° and γ = 118.0°. The thermal strain comes from the learned potential's phonons in twelve strained cells. To first order it is the elastic compliance times Σ E·γ/V, where E is a mode's energy with its zero-point part, γ its Grüneisen tensor and V the volume. At 300 K that gives 0.71%, 0.47% and 0.40% along a, b and c. The cell then has a = 12.204, b = 12.192 and c = 15.392 Å, with α = 90.1°, β = 90.2° and γ = 118.4°, which is 1.2% larger in volume. The fractional coordinates are left as DFT's.

#### Thermal motion

An atom of mass m has U = Σ E·e·e*/(m·ω²), averaged over the mesh's wave vectors and summed over the branches, where E is a mode's energy with its zero-point part and e the atom's part of its eigenvector. These come from the learned potential's harmonic phonons, on a mesh of 8×8×6. A finite mesh misses a little of the longest waves' motion. At 300 K the distinct sites have the following, in Å², with B = 8π²U for the mean.

| Element and Wyckoff letter | x | y | z | Least U | Middle | Greatest | Mean U | B |
| --- | --- | --- | --- | --- | --- | --- | --- | --- |
| Li a | 0.0966 | 0.8397 | 0.4315 | 0.0402 | 0.0619 | 0.0701 | 0.0574 | 4.53 |
| Li a | 0.1316 | 0.1747 | 0.4944 | 0.0278 | 0.0345 | 0.1038 | 0.0554 | 4.37 |
| Li a | 0.2431 | 0.5812 | 0.4239 | 0.0196 | 0.0311 | 0.1157 | 0.0554 | 4.38 |
| Li a | 0.9709 | 0.9173 | 0.5755 | 0.0294 | 0.0444 | 0.0706 | 0.0482 | 3.80 |
| Cl a | 0.1716 | 0.0070 | 0.5309 | 0.0164 | 0.0317 | 0.0774 | 0.0418 | 3.30 |
| Cl a | 0.8730 | 0.8276 | 0.4434 | 0.0156 | 0.0252 | 0.0719 | 0.0376 | 2.97 |
| Cl a | 0.9408 | 0.0907 | 0.5825 | 0.0184 | 0.0222 | 0.0918 | 0.0441 | 3.49 |
| Cl a | 0.0293 | 0.1330 | 0.3545 | 0.0175 | 0.0373 | 0.0784 | 0.0444 | 3.51 |
| Ge a | 0.5091 | 0.9851 | 0.5436 | 0.0088 | 0.0117 | 0.0174 | 0.0127 | 1.00 |
| Ge a | 0.5241 | 0.9908 | 0.2976 | 0.0084 | 0.0121 | 0.0179 | 0.0128 | 1.01 |
| Ge a | 0.9875 | 0.5121 | 0.5494 | 0.0088 | 0.0113 | 0.0162 | 0.0121 | 0.95 |
| Ge a | 0.9896 | 0.5169 | 0.2977 | 0.0088 | 0.0111 | 0.0176 | 0.0125 | 0.99 |
| Ge a | 0.4659 | 0.4620 | 0.7967 | 0.0092 | 0.0101 | 0.0168 | 0.0120 | 0.95 |
| Ge a | 0.4597 | 0.4528 | 0.5463 | 0.0090 | 0.0108 | 0.0148 | 0.0115 | 0.91 |
| Ge a | 0.5235 | 0.9887 | 0.0467 | 0.0086 | 0.0104 | 0.0175 | 0.0122 | 0.96 |
| Ge a | 0.5204 | 0.9863 | 0.7948 | 0.0087 | 0.0102 | 0.0163 | 0.0117 | 0.93 |
| Ge a | 0.9955 | 0.5191 | 0.0493 | 0.0086 | 0.0102 | 0.0172 | 0.0120 | 0.95 |
| Ge a | 0.9938 | 0.5175 | 0.7974 | 0.0086 | 0.0102 | 0.0162 | 0.0117 | 0.92 |
| Ge a | 0.4607 | 0.4574 | 0.2972 | 0.0091 | 0.0110 | 0.0152 | 0.0117 | 0.93 |
| Ge a | 0.4672 | 0.4631 | 0.0479 | 0.0093 | 0.0101 | 0.0170 | 0.0121 | 0.96 |
| Se a | 0.9689 | 0.3818 | 0.1733 | 0.0093 | 0.0151 | 0.0190 | 0.0145 | 1.14 |
| Se a | 0.3952 | 0.9963 | 0.4156 | 0.0110 | 0.0159 | 0.0207 | 0.0159 | 1.26 |
| Se a | 0.5820 | 0.5904 | 0.9222 | 0.0094 | 0.0146 | 0.0229 | 0.0157 | 1.24 |
| Se a | 0.5768 | 0.5882 | 0.6692 | 0.0094 | 0.0131 | 0.0193 | 0.0139 | 1.10 |
| Se a | 0.3896 | 0.9648 | 0.1734 | 0.0094 | 0.0152 | 0.0176 | 0.0141 | 1.11 |
| Se a | 0.9742 | 0.3823 | 0.4238 | 0.0092 | 0.0146 | 0.0289 | 0.0176 | 1.39 |
| Se a | 0.7147 | 0.1788 | 0.3004 | 0.0114 | 0.0128 | 0.0165 | 0.0135 | 1.07 |
| Se a | 0.7018 | 0.1718 | 0.5429 | 0.0112 | 0.0130 | 0.0142 | 0.0128 | 1.01 |
| Se a | 0.5604 | 0.8245 | 0.5370 | 0.0116 | 0.0146 | 0.0423 | 0.0229 | 1.80 |
| Se a | 0.5552 | 0.8145 | 0.7925 | 0.0121 | 0.0150 | 0.0169 | 0.0147 | 1.16 |
| Se a | 0.2679 | 0.4474 | 0.2991 | 0.0118 | 0.0141 | 0.0264 | 0.0174 | 1.37 |
| Se a | 0.2593 | 0.4279 | 0.5443 | 0.0118 | 0.0137 | 0.0224 | 0.0159 | 1.26 |
| Se a | 0.4703 | 0.2700 | 0.2900 | 0.0113 | 0.0132 | 0.0189 | 0.0145 | 1.14 |
| Se a | 0.4743 | 0.2692 | 0.5544 | 0.0113 | 0.0131 | 0.0176 | 0.0140 | 1.11 |
| Se a | 0.8080 | 0.5354 | 0.5500 | 0.0117 | 0.0136 | 0.0184 | 0.0146 | 1.15 |
| Se a | 0.8129 | 0.5401 | 0.7982 | 0.0120 | 0.0129 | 0.0169 | 0.0139 | 1.10 |
| Se a | 0.1681 | 0.7062 | 0.3060 | 0.0119 | 0.0146 | 0.0222 | 0.0162 | 1.28 |
| Se a | 0.1666 | 0.7003 | 0.5418 | 0.0117 | 0.0145 | 0.0236 | 0.0166 | 1.31 |
| Se a | 0.9684 | 0.3790 | 0.6740 | 0.0095 | 0.0136 | 0.0184 | 0.0139 | 1.09 |
| Se a | 0.3879 | 0.9647 | 0.9213 | 0.0096 | 0.0151 | 0.0181 | 0.0143 | 1.13 |
| Se a | 0.5913 | 0.5623 | 0.4234 | 0.0099 | 0.0131 | 0.0152 | 0.0127 | 1.01 |
| Se a | 0.5838 | 0.5881 | 0.1744 | 0.0095 | 0.0133 | 0.0218 | 0.0149 | 1.17 |
| Se a | 0.3812 | 0.9620 | 0.6708 | 0.0096 | 0.0140 | 0.0190 | 0.0142 | 1.12 |
| Se a | 0.9711 | 0.3838 | 0.9230 | 0.0092 | 0.0151 | 0.0192 | 0.0145 | 1.15 |
| Se a | 0.7107 | 0.1707 | 0.7964 | 0.0117 | 0.0144 | 0.0172 | 0.0145 | 1.14 |
| Se a | 0.7125 | 0.1741 | 0.0491 | 0.0120 | 0.0145 | 0.0181 | 0.0149 | 1.17 |
| Se a | 0.5591 | 0.8176 | 0.0497 | 0.0126 | 0.0148 | 0.0172 | 0.0149 | 1.17 |
| Se a | 0.5849 | 0.8365 | 0.3010 | 0.0114 | 0.0152 | 0.0397 | 0.0221 | 1.75 |
| Se a | 0.2707 | 0.4514 | 0.7943 | 0.0121 | 0.0136 | 0.0168 | 0.0142 | 1.12 |
| Se a | 0.2738 | 0.4564 | 0.0519 | 0.0124 | 0.0134 | 0.0170 | 0.0143 | 1.13 |
| Se a | 0.4817 | 0.2779 | 0.7980 | 0.0116 | 0.0121 | 0.0161 | 0.0133 | 1.05 |
| Se a | 0.4817 | 0.2783 | 0.0455 | 0.0116 | 0.0121 | 0.0165 | 0.0134 | 1.06 |
| Se a | 0.8143 | 0.5412 | 0.0479 | 0.0121 | 0.0132 | 0.0173 | 0.0142 | 1.12 |
| Se a | 0.8093 | 0.5388 | 0.2988 | 0.0123 | 0.0141 | 0.0181 | 0.0148 | 1.17 |
| Se a | 0.1754 | 0.7056 | 0.7923 | 0.0113 | 0.0149 | 0.0160 | 0.0141 | 1.11 |
| Se a | 0.1775 | 0.7070 | 0.0532 | 0.0115 | 0.0147 | 0.0166 | 0.0142 | 1.12 |
| Y a | 0.6835 | 0.3392 | 0.6744 | 0.0077 | 0.0149 | 0.0184 | 0.0137 | 1.08 |
| Y a | 0.6641 | 0.3420 | 0.4220 | 0.0077 | 0.0126 | 0.0247 | 0.0150 | 1.19 |
| Y a | 0.6834 | 0.3434 | 0.1717 | 0.0077 | 0.0154 | 0.0208 | 0.0146 | 1.16 |
| Y a | 0.6856 | 0.3409 | 0.9228 | 0.0077 | 0.0146 | 0.0226 | 0.0150 | 1.18 |
| La a | 0.3480 | 0.6642 | 0.6594 | 0.0091 | 0.0122 | 0.0154 | 0.0123 | 0.97 |
| La a | 0.8019 | 0.0166 | 0.4270 | 0.0148 | 0.0163 | 0.0213 | 0.0174 | 1.38 |
| La a | 0.3564 | 0.6736 | 0.1865 | 0.0091 | 0.0125 | 0.0153 | 0.0123 | 0.97 |
| La a | 0.3481 | 0.6689 | 0.9226 | 0.0081 | 0.0131 | 0.0182 | 0.0131 | 1.04 |

| T (K) | Mean U of Li | Mean U of Cl | Mean U of Ge | Mean U of Se | Mean U of Y | Mean U of La |
| --- | --- | --- | --- | --- | --- | --- |
| 0 | 0.0125 | 0.0052 | 0.0018 | 0.0021 | 0.0019 | 0.0016 |
| 100 | 0.0222 | 0.0149 | 0.0045 | 0.0054 | 0.0052 | 0.0048 |
| 200 | 0.0375 | 0.0283 | 0.0082 | 0.0102 | 0.0098 | 0.0093 |
| 300 | 0.0541 | 0.0420 | 0.0121 | 0.0150 | 0.0146 | 0.0138 |
| 400 | 0.0710 | 0.0558 | 0.0160 | 0.0200 | 0.0193 | 0.0183 |
| 600 | 0.1054 | 0.0834 | 0.0239 | 0.0298 | 0.0289 | 0.0274 |
| 900 | 0.1573 | 0.1250 | 0.0358 | 0.0447 | 0.0433 | 0.0411 |

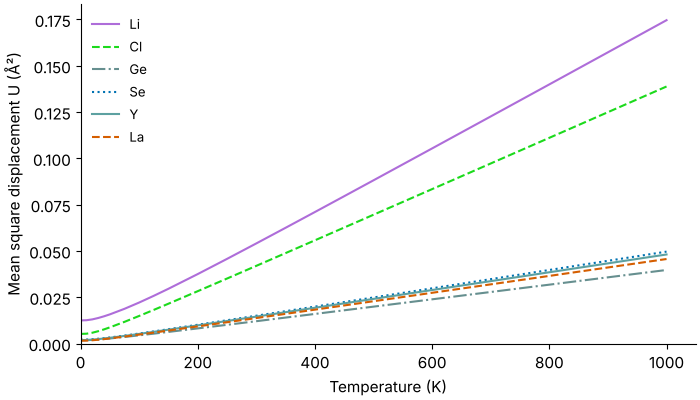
The harmonic mean square displacement along one direction in F3, averaged over directions and over each element's atoms. What remains at 0 K is zero-point motion.

#### The strongest X-ray line, worked through

For 1 0 0, d = 10.7391 Å, so 2θ = 8.23° and sin θ/λ = 0.0466 per Å. Each element's sum is over its atoms in the calculated cell of 64, and holds their phases and thermal factors.

| Element | f (electrons) | Sum, real part | Imaginary part |
| --- | --- | --- | --- |
| Li | 2.74 | 2.505 | 2.097 |
| Cl | 16.57 | 3.068 | −0.014 |
| Ge | 31.37 | −3.855 | 0.217 |
| Se | 33.37 | −8.240 | −1.239 |
| Y | 37.98 | −1.714 | −3.594 |
| La | 55.56 | −1.451 | 1.466 |

Adding f times each sum gives |F| = 491.2 electrons. The line's strength is |F|² times the number of equivalent reflections, 2, times the Lorentz and polarisation factor (1 + cos²2θ)/(sin²θ·cos θ) = 385.7. Neutrons have the same form without the factor 1 + cos²2θ.

#### Lines

From 2θ = 3.1° to 70°, 302 distinct reflections reach 1% of the strongest for X-rays or for neutrons. These are the 150 strongest. Reflections that overlap are listed apart.

| h k l | d (Å) | 2θ (°) | Equivalents | X-ray F (electrons) | X-ray strength (strongest = 100) | Neutron F (fm) | Neutron strength (strongest = 100) |
| --- | --- | --- | --- | --- | --- | --- | --- |
| 0 0 1 | 15.3914 | 5.74 | 2 | 85.7 | 6.3 | 29.0 | 16.7 |
| 1 0 0 | 10.7391 | 8.23 | 2 | 491.2 | 100.0 | 101.8 | 100.0 |
| 0 1 0 | 10.7280 | 8.24 | 2 | 451.5 | 84.3 | 92.8 | 82.9 |
| 1 −1 0 | 10.4757 | 8.43 | 2 | 496.4 | 97.2 | 99.6 | 91.1 |
| 1 0 −1 | 8.8255 | 10.01 | 2 | 140.2 | 5.5 | 36.3 | 8.6 |
| 0 1 −1 | 8.8165 | 10.02 | 2 | 132.5 | 4.9 | 35.3 | 8.1 |
| 1 0 1 | 8.7890 | 10.06 | 2 | 101.1 | 2.8 | 26.5 | 4.5 |
| 0 1 1 | 8.7857 | 10.06 | 2 | 138.8 | 5.3 | 38.3 | 9.5 |
| −1 1 1 | 8.6629 | 10.20 | 2 | 82.1 | 1.8 | 28.4 | 5.1 |
| 1 −1 1 | 8.6574 | 10.21 | 2 | 76.0 | 1.5 | 26.0 | 4.3 |
| 2 0 0 | 5.3696 | 16.50 | 2 | 202.5 | 4.2 | 73.4 | 13.1 |
| 0 2 0 | 5.3640 | 16.51 | 2 | 288.2 | 8.4 | 89.6 | 19.5 |
| 2 −2 0 | 5.2379 | 16.91 | 2 | 181.0 | 3.2 | 72.6 | 12.2 |
| 0 0 4 | 3.8478 | 23.10 | 2 | 367.7 | 6.8 | 136.2 | 23.4 |
| 1 1 −4 | 3.2835 | 27.14 | 2 | 609.9 | 13.4 | 154.6 | 22.1 |
| 1 1 4 | 3.2696 | 27.25 | 2 | 597.7 | 12.7 | 145.2 | 19.4 |
| −2 1 4 | 3.2587 | 27.35 | 2 | 435.1 | 6.7 | 120.6 | 13.3 |
| 1 −2 4 | 3.2560 | 27.37 | 2 | 451.7 | 7.2 | 129.6 | 15.3 |
| −1 2 4 | 3.2510 | 27.41 | 2 | 451.1 | 7.2 | 130.8 | 15.5 |
| 2 −1 4 | 3.2501 | 27.42 | 2 | 444.6 | 7.0 | 129.1 | 15.1 |
| 2 2 0 | 3.1246 | 28.54 | 2 | 535.5 | 9.3 | 127.2 | 13.6 |
| 4 −2 0 | 3.0498 | 29.26 | 2 | 633.7 | 12.3 | 144.3 | 16.7 |
| 2 −4 0 | 3.0468 | 29.29 | 2 | 556.7 | 9.5 | 135.2 | 14.6 |
| 3 1 0 | 2.9952 | 29.81 | 2 | 497.4 | 7.3 | 145.0 | 16.3 |
| 1 3 0 | 2.9933 | 29.83 | 2 | 610.9 | 11.0 | 185.0 | 26.5 |
| 4 −1 0 | 2.9561 | 30.21 | 2 | 717.3 | 14.7 | 205.0 | 31.8 |
| 1 −4 0 | 2.9526 | 30.25 | 2 | 651.6 | 12.1 | 189.1 | 27.0 |
| 4 −3 0 | 2.9115 | 30.68 | 2 | 601.2 | 10.0 | 180.7 | 24.0 |
| 3 −4 0 | 2.9100 | 30.70 | 2 | 763.8 | 16.1 | 216.3 | 34.3 |
| 2 1 −4 | 2.8083 | 31.84 | 2 | 568.6 | 8.3 | 164.1 | 18.4 |
| 1 2 −4 | 2.8073 | 31.85 | 2 | 577.9 | 8.5 | 166.3 | 18.9 |
| 2 1 4 | 2.7949 | 32.00 | 2 | 588.8 | 8.8 | 174.5 | 20.7 |
| 1 2 4 | 2.7947 | 32.00 | 2 | 564.4 | 8.1 | 156.4 | 16.6 |
| −3 1 4 | 2.7835 | 32.13 | 2 | 511.1 | 6.6 | 124.8 | 10.5 |
| 1 −3 4 | 2.7805 | 32.17 | 2 | 536.9 | 7.2 | 149.0 | 14.9 |
| 3 −1 4 | 2.7736 | 32.25 | 2 | 477.4 | 5.7 | 108.9 | 7.9 |
| −1 3 4 | 2.7735 | 32.25 | 2 | 546.7 | 7.4 | 147.6 | 14.6 |
| −3 2 4 | 2.7675 | 32.32 | 2 | 417.7 | 4.3 | 105.1 | 7.4 |
| 2 −3 4 | 2.7647 | 32.36 | 2 | 463.7 | 5.3 | 112.0 | 8.3 |
| −2 3 4 | 2.7623 | 32.38 | 2 | 444.7 | 4.9 | 99.4 | 6.6 |
| 3 −2 4 | 2.7615 | 32.39 | 2 | 427.5 | 4.5 | 117.1 | 9.1 |
| 4 0 0 | 2.6848 | 33.35 | 2 | 250.9 | 1.5 | 91.8 | 5.3 |
| 3 0 −4 | 2.6267 | 34.11 | 2 | 628.3 | 8.7 | 167.3 | 16.9 |
| 0 3 −4 | 2.6243 | 34.14 | 2 | 699.3 | 10.8 | 169.6 | 17.3 |
| 4 −4 0 | 2.6189 | 34.21 | 2 | 496.6 | 5.4 | 142.2 | 12.1 |
| 3 0 4 | 2.6151 | 34.26 | 2 | 634.4 | 8.8 | 177.6 | 18.8 |
| 0 3 4 | 2.6146 | 34.27 | 2 | 700.3 | 10.7 | 183.4 | 20.1 |
| −3 3 4 | 2.5867 | 34.65 | 2 | 729.5 | 11.3 | 219.6 | 28.2 |
| 3 −3 4 | 2.5850 | 34.67 | 2 | 705.1 | 10.6 | 193.5 | 21.9 |
| 2 2 −4 | 2.4312 | 36.94 | 2 | 341.5 | 2.2 | 103.6 | 5.6 |
| 2 2 4 | 2.4200 | 37.12 | 2 | 316.0 | 1.8 | 88.8 | 4.1 |
| 4 1 0 | 2.3543 | 38.20 | 2 | 456.7 | 3.6 | 124.2 | 7.6 |
| 1 4 0 | 2.3526 | 38.23 | 2 | 397.7 | 2.7 | 111.4 | 6.1 |
| 4 0 −4 | 2.2064 | 40.87 | 2 | 594.2 | 5.2 | 183.7 | 14.6 |
| 0 4 −4 | 2.2041 | 40.91 | 2 | 535.5 | 4.2 | 165.4 | 11.8 |
| 4 0 4 | 2.1972 | 41.05 | 2 | 598.3 | 5.2 | 180.2 | 14.0 |
| 0 4 4 | 2.1964 | 41.06 | 2 | 547.8 | 4.4 | 176.1 | 13.3 |
| −4 4 4 | 2.1657 | 41.67 | 2 | 598.2 | 5.1 | 177.2 | 13.2 |
| 4 −4 4 | 2.1643 | 41.70 | 2 | 612.5 | 5.3 | 189.4 | 15.0 |
| −5 4 4 | 1.9686 | 46.07 | 2 | 406.5 | 1.9 | 115.3 | 4.7 |
| 5 −4 4 | 1.9659 | 46.14 | 2 | 411.1 | 1.9 | 128.8 | 5.8 |
| 5 1 0 | 1.9364 | 46.88 | 2 | 692.0 | 5.2 | 217.4 | 16.1 |
| 1 5 0 | 1.9348 | 46.92 | 2 | 677.5 | 5.0 | 210.1 | 15.0 |
| 0 0 8 | 1.9239 | 47.20 | 2 | 1325.7 | 18.8 | 410.1 | 56.7 |
| 6 −1 0 | 1.9197 | 47.31 | 2 | 484.2 | 2.5 | 162.6 | 8.9 |
| 1 −6 0 | 1.9175 | 47.37 | 2 | 676.5 | 4.9 | 213.3 | 15.2 |
| 1 0 −8 | 1.8952 | 47.96 | 2 | 410.7 | 1.7 | 139.1 | 6.3 |
| 0 1 −8 | 1.8949 | 47.97 | 2 | 345.4 | 1.2 | 107.0 | 3.8 |
| −1 1 8 | 1.8925 | 48.04 | 2 | 377.7 | 1.5 | 122.8 | 4.9 |
| 0 1 8 | 1.8925 | 48.04 | 2 | 348.5 | 1.2 | 112.3 | 4.1 |
| 1 −1 8 | 1.8920 | 48.05 | 2 | 356.2 | 1.3 | 104.7 | 3.6 |
| 6 −5 0 | 1.8833 | 48.29 | 2 | 593.0 | 3.6 | 200.7 | 13.1 |
| 5 −6 0 | 1.8826 | 48.31 | 2 | 607.8 | 3.7 | 183.6 | 10.9 |
| 0 5 −4 | 1.8769 | 48.46 | 2 | 308.7 | 1.0 | 119.0 | 4.6 |
| 3 3 −4 | 1.8355 | 49.63 | 2 | 367.6 | 1.3 | 115.9 | 4.2 |
| 3 3 4 | 1.8282 | 49.84 | 2 | 362.3 | 1.2 | 118.0 | 4.3 |
| 4 2 −4 | 1.8084 | 50.42 | 2 | 648.4 | 3.9 | 214.8 | 13.9 |
| 2 4 −4 | 1.8075 | 50.45 | 2 | 626.8 | 3.6 | 192.6 | 11.2 |
| 4 2 4 | 1.8012 | 50.64 | 2 | 620.9 | 3.5 | 202.3 | 12.3 |
| 2 4 4 | 1.8008 | 50.65 | 2 | 633.2 | 3.7 | 195.8 | 11.5 |
| −6 3 4 | 1.7998 | 50.68 | 2 | 287.5 | 0.8 | 117.0 | 4.1 |
| 0 6 0 | 1.7880 | 51.04 | 2 | 415.9 | 1.5 | 127.2 | 4.8 |
| −6 2 4 | 1.7830 | 51.19 | 2 | 463.5 | 1.9 | 168.3 | 8.3 |
| 2 −6 4 | 1.7806 | 51.27 | 2 | 599.5 | 3.2 | 196.6 | 11.4 |
| 6 −2 4 | 1.7778 | 51.35 | 2 | 465.9 | 1.9 | 173.3 | 8.8 |
| −2 6 4 | 1.7769 | 51.38 | 2 | 597.6 | 3.1 | 207.4 | 12.6 |
| −6 4 4 | 1.7672 | 51.68 | 2 | 473.9 | 2.0 | 146.5 | 6.2 |
| 4 −6 4 | 1.7653 | 51.74 | 2 | 466.1 | 1.9 | 160.1 | 7.4 |
| 6 −4 4 | 1.7641 | 51.78 | 2 | 488.4 | 2.1 | 157.7 | 7.2 |
| −4 6 4 | 1.7640 | 51.78 | 2 | 464.8 | 1.9 | 166.2 | 8.0 |
| 7 −3 0 | 1.7411 | 52.52 | 2 | 448.6 | 1.7 | 139.3 | 5.5 |
| 3 −7 0 | 1.7392 | 52.58 | 2 | 377.6 | 1.2 | 112.0 | 3.5 |
| 5 1 −4 | 1.7330 | 52.78 | 2 | 581.3 | 2.8 | 205.3 | 11.8 |
| 1 5 −4 | 1.7315 | 52.83 | 2 | 431.4 | 1.5 | 161.6 | 7.3 |
| 5 2 0 | 1.7303 | 52.87 | 2 | 500.5 | 2.1 | 150.7 | 6.3 |
| 5 1 4 | 1.7265 | 53.00 | 2 | 581.4 | 2.8 | 209.3 | 12.2 |
| 1 5 4 | 1.7257 | 53.02 | 2 | 460.1 | 1.7 | 169.5 | 8.0 |
| −6 1 4 | 1.7206 | 53.19 | 2 | 384.0 | 1.2 | 127.3 | 4.5 |
| 1 −6 4 | 1.7184 | 53.27 | 2 | 407.4 | 1.3 | 136.0 | 5.1 |
| 6 −1 4 | 1.7150 | 53.38 | 2 | 383.5 | 1.2 | 123.9 | 4.2 |
| −1 6 4 | 1.7140 | 53.41 | 2 | 391.5 | 1.2 | 123.1 | 4.2 |
| 7 −2 0 | 1.7046 | 53.73 | 2 | 351.7 | 1.0 | 111.0 | 3.3 |
| 2 −7 0 | 1.7026 | 53.80 | 2 | 424.4 | 1.4 | 147.8 | 5.9 |
| −6 5 4 | 1.6925 | 54.15 | 2 | 607.4 | 2.9 | 204.9 | 11.3 |
| 5 −6 4 | 1.6911 | 54.20 | 2 | 517.2 | 2.1 | 198.5 | 10.6 |
| −5 6 4 | 1.6910 | 54.20 | 2 | 529.7 | 2.2 | 202.7 | 11.0 |
| 6 −5 4 | 1.6906 | 54.21 | 2 | 576.0 | 2.6 | 182.9 | 9.0 |
| 7 −5 0 | 1.6821 | 54.51 | 2 | 510.9 | 2.0 | 171.5 | 7.8 |
| 5 −7 0 | 1.6810 | 54.55 | 2 | 520.8 | 2.1 | 164.3 | 7.2 |
| 6 1 0 | 1.6433 | 55.91 | 2 | 402.1 | 1.2 | 162.7 | 6.8 |
| 2 2 −8 | 1.6417 | 55.96 | 2 | 418.8 | 1.3 | 145.1 | 5.4 |
| 2 2 8 | 1.6348 | 56.22 | 2 | 415.8 | 1.2 | 137.1 | 4.8 |
| −4 2 8 | 1.6293 | 56.43 | 2 | 484.8 | 1.7 | 152.4 | 5.8 |
| 1 −7 0 | 1.6293 | 56.43 | 2 | 383.5 | 1.0 | 132.0 | 4.4 |
| 2 −4 8 | 1.6280 | 56.48 | 2 | 460.4 | 1.5 | 159.3 | 6.4 |
| −2 4 8 | 1.6255 | 56.57 | 2 | 416.9 | 1.2 | 127.8 | 4.1 |
| 4 −2 8 | 1.6251 | 56.59 | 2 | 499.3 | 1.8 | 159.5 | 6.4 |
| 3 1 −8 | 1.6222 | 56.70 | 2 | 361.4 | 0.9 | 121.6 | 3.7 |
| 1 3 −8 | 1.6217 | 56.72 | 2 | 428.3 | 1.3 | 141.1 | 5.0 |
| −4 1 8 | 1.6153 | 56.96 | 2 | 545.4 | 2.1 | 191.9 | 9.1 |
| 3 1 8 | 1.6153 | 56.96 | 2 | 382.4 | 1.0 | 135.2 | 4.5 |
| 1 3 8 | 1.6152 | 56.97 | 2 | 409.5 | 1.2 | 141.4 | 5.0 |
| 1 −4 8 | 1.6141 | 57.01 | 2 | 432.1 | 1.3 | 137.4 | 4.7 |
| −1 4 8 | 1.6098 | 57.18 | 2 | 483.5 | 1.6 | 171.6 | 7.3 |
| 4 −1 8 | 1.6097 | 57.18 | 2 | 515.0 | 1.8 | 176.4 | 7.7 |
| −4 3 8 | 1.6064 | 57.31 | 2 | 424.5 | 1.2 | 140.7 | 4.9 |
| 3 −4 8 | 1.6052 | 57.35 | 2 | 535.5 | 2.0 | 170.0 | 7.1 |
| −3 4 8 | 1.6046 | 57.38 | 2 | 531.0 | 1.9 | 170.0 | 7.1 |
| 4 −3 8 | 1.6038 | 57.41 | 2 | 446.2 | 1.4 | 150.6 | 5.6 |
| 2 5 −4 | 1.5800 | 58.36 | 2 | 365.2 | 0.9 | 132.3 | 4.2 |
| 2 5 4 | 1.5748 | 58.57 | 2 | 338.2 | 0.7 | 123.0 | 3.6 |
| −7 2 4 | 1.5607 | 59.15 | 2 | 385.6 | 1.0 | 121.4 | 3.4 |
| 2 −7 4 | 1.5585 | 59.24 | 2 | 337.8 | 0.7 | 123.7 | 3.6 |
| −4 4 8 | 1.5510 | 59.56 | 2 | 424.3 | 1.1 | 167.6 | 6.5 |
| 4 −4 8 | 1.5500 | 59.60 | 2 | 369.9 | 0.9 | 137.2 | 4.4 |
| 3 5 0 | 1.5449 | 59.81 | 2 | 317.4 | 0.6 | 130.4 | 3.9 |
| 0 7 0 | 1.5326 | 60.35 | 2 | 320.6 | 0.6 | 126.0 | 3.6 |
| 8 −4 0 | 1.5249 | 60.68 | 2 | 412.0 | 1.0 | 125.9 | 3.6 |
| 4 −8 0 | 1.5234 | 60.75 | 2 | 358.6 | 0.8 | 127.5 | 3.7 |
| 5 1 −8 | 1.3680 | 68.54 | 2 | 548.5 | 1.4 | 206.3 | 8.0 |
| 1 5 −8 | 1.3671 | 68.59 | 2 | 548.5 | 1.4 | 195.0 | 7.2 |
| −6 1 8 | 1.3617 | 68.90 | 2 | 391.1 | 0.7 | 157.3 | 4.6 |
| 5 1 8 | 1.3616 | 68.90 | 2 | 547.8 | 1.4 | 209.0 | 8.2 |
| 1 5 8 | 1.3614 | 68.92 | 2 | 493.5 | 1.1 | 174.7 | 5.7 |
| 1 −6 8 | 1.3603 | 68.98 | 2 | 551.2 | 1.4 | 209.8 | 8.3 |
| −1 6 8 | 1.3560 | 69.23 | 2 | 569.0 | 1.5 | 214.7 | 8.6 |
| −6 5 8 | 1.3467 | 69.78 | 2 | 481.2 | 1.0 | 175.8 | 5.7 |
| 5 −6 8 | 1.3456 | 69.84 | 2 | 492.1 | 1.1 | 189.6 | 6.6 |
| −5 6 8 | 1.3455 | 69.85 | 2 | 468.0 | 1.0 | 171.0 | 5.4 |
| 6 −5 8 | 1.3449 | 69.89 | 2 | 465.2 | 1.0 | 181.7 | 6.1 |

### Limits

As a test, six supercells were drawn from the harmonic phonons' own distribution of displacements, with zero-point motion. This is the rms force that the harmonic constants miss in them, as a share of the whole, at the first of 100, 300 and 600 K where it passes 40%. The test's supercell is smaller than the phonons', and has harmonic constants of its own. A large share need not shift an element's mean frequency much.

| T (K) | All atoms of F3 | Li | Cl | Ge | Se | Y | La |
| --- | --- | --- | --- | --- | --- | --- | --- |
| 300 | 25% | 64% | 47% | 20% | 23% | 26% | 26% |

Texture, absorption, anomalous scattering and diffuse scattering are left out. Each ordering is periodic, so lines that come only from its order would be weaker, broader or absent in a disordered sample. With the force constants interpolated between the supercell's own wave vectors, F3 has imaginary modes down to 0.20i THz, which are left out of any sum that meets them. At q = (1/2, 1/2, 0) in the conventional cell's reciprocal axes, interpolation gives 0.20i THz, and a supercell that holds that wave vector gives 0.42 THz. So that mode is an artefact of the interpolation. For Li in F3 64% of the rms force isn't harmonic at 300 K, so that element's motion is rough from there. No separate long-range electric term is added to the phonons, so the splitting of longitudinal from transverse optical modes is missing at Γ and rough near it.

## Local structure and the atoms' vibrations of polymorph F3

The phonons here are calculated in the learned interatomic potential that was used for the structure search.

Total scattering and X-ray absorption fine structure see distances between atoms, blurred by vibration. Neighbours tend to move together, so the blur is less than their separate motions would give. For two atoms joined by the unit vector d, the mean square relative displacement is σ² = d·U₁·d + d·U₂·d − 2⟨(d·u₁)(d·u₂)⟩, where U is an atom's own mean square displacement and the last term is summed over all the phonons with their phases.

Polymorph F3 is an ensemble of orderings, and the values are those of ordering F3-1 (P1, 64 atoms) alone. It stands for 93% of the weight at 300 K, which is its own and that of any other orderings that weren't calculated and are assigned to it. It is periodic, so disorder among the sites isn't included.

### Polymorph F3

The phonons are the learned potential's, from a supercell of 1152 atoms and a mesh of 8×8×6 wave vectors. Distances are those of its static structure, with no thermal expansion.

#### Near contacts

Each row is a set of contacts that symmetry makes equal, in the first shell of its two elements. Two elements are listed if their shortest distance is within 1.25 times the larger of their nearest-neighbour distances. A shell ends at the widest gap in their distances that begins within 1.35 times the shortest. σ² is in Å². The last column is the share of the two atoms' separate motion at 300 K that their moving together removes.

| Pair | Length (Å) | In the primitive cell | σ² at 20 K | σ² at 100 K | σ² at 200 K | σ² at 300 K | σ² at 450 K | σ² at 600 K | Correlation |
| --- | --- | --- | --- | --- | --- | --- | --- | --- | --- |
| Li–Cl | 2.245 | 1 | 0.0074 | 0.0075 | 0.0085 | 0.0103 | 0.0137 | 0.0174 | 86% |
| Li–Cl | 2.285 | 1 | 0.0080 | 0.0082 | 0.0096 | 0.0119 | 0.0161 | 0.0206 | 88% |
| Li–Cl | 2.329 | 1 | 0.0089 | 0.0092 | 0.0111 | 0.0141 | 0.0193 | 0.0248 | 82% |
| Li–Cl | 2.330 | 1 | 0.0090 | 0.0094 | 0.0115 | 0.0147 | 0.0202 | 0.0261 | 86% |
| Li–Cl | 2.349 | 1 | 0.0091 | 0.0095 | 0.0116 | 0.0149 | 0.0205 | 0.0264 | 81% |
| Li–Cl | 2.384 | 1 | 0.0101 | 0.0107 | 0.0138 | 0.0181 | 0.0253 | 0.0329 | 88% |
| Li–Cl | 2.448 | 1 | 0.0118 | 0.0129 | 0.0176 | 0.0237 | 0.0337 | 0.0441 | 80% |
| Li–Cl | 2.578 | 1 | 0.0193 | 0.0256 | 0.0419 | 0.0600 | 0.0881 | 0.1165 | 40% |
| Li–Se | 2.593 | 1 | 0.0089 | 0.0098 | 0.0129 | 0.0169 | 0.0237 | 0.0309 | 68% |
| Li–Se | 2.668 | 1 | 0.0105 | 0.0121 | 0.0169 | 0.0230 | 0.0328 | 0.0429 | 58% |
| Li–Se | 2.713 | 1 | 0.0103 | 0.0130 | 0.0189 | 0.0260 | 0.0374 | 0.0490 | 47% |
| Li–Se | 2.742 | 1 | 0.0113 | 0.0142 | 0.0210 | 0.0291 | 0.0419 | 0.0551 | 41% |
| Li–Se | 2.809 | 1 | 0.0167 | 0.0218 | 0.0352 | 0.0502 | 0.0735 | 0.0972 | 32% |
| Li–Se | 2.824 | 1 | 0.0118 | 0.0155 | 0.0236 | 0.0330 | 0.0478 | 0.0630 | 30% |
| Li–Se | 2.924 | 1 | 0.0141 | 0.0220 | 0.0364 | 0.0522 | 0.0767 | 0.1014 | 16% |
| Li–Se | 3.126 | 1 | 0.0270 | 0.0553 | 0.1018 | 0.1501 | 0.2234 | 0.2970 | −12% |
| Li–Se | 3.184 | 1 | 0.0184 | 0.0292 | 0.0500 | 0.0724 | 0.1069 | 0.1417 | 15% |
| La–Cl | 2.683 | 1 | 0.0024 | 0.0025 | 0.0034 | 0.0045 | 0.0064 | 0.0083 | 88% |
| La–Cl | 2.798 | 1 | 0.0029 | 0.0033 | 0.0047 | 0.0066 | 0.0094 | 0.0124 | 81% |
| La–Cl | 2.810 | 1 | 0.0031 | 0.0036 | 0.0055 | 0.0076 | 0.0110 | 0.0145 | 80% |
| Ge–Se | 2.276 | 1 | 0.0014 | 0.0015 | 0.0018 | 0.0023 | 0.0032 | 0.0042 | 91% |
| Ge–Se | 2.289 | 1 | 0.0015 | 0.0015 | 0.0019 | 0.0025 | 0.0034 | 0.0044 | 91% |
| Ge–Se | 2.293 | 1 | 0.0015 | 0.0016 | 0.0020 | 0.0026 | 0.0035 | 0.0046 | 90% |
| Ge–Se | 2.295 | 1 | 0.0015 | 0.0015 | 0.0019 | 0.0025 | 0.0035 | 0.0045 | 89% |
| Ge–Se | 2.301 | 1 | 0.0015 | 0.0015 | 0.0019 | 0.0025 | 0.0035 | 0.0045 | 90% |
| Ge–Se | 2.302 | 1 | 0.0015 | 0.0016 | 0.0019 | 0.0025 | 0.0035 | 0.0045 | 90% |
| Ge–Se | 2.305 | 1 | 0.0015 | 0.0016 | 0.0020 | 0.0026 | 0.0036 | 0.0047 | 90% |
| Ge–Se | 2.305 | 1 | 0.0015 | 0.0016 | 0.0019 | 0.0025 | 0.0035 | 0.0045 | 90% |
| Ge–Se | 2.305 | 1 | 0.0015 | 0.0016 | 0.0020 | 0.0026 | 0.0036 | 0.0047 | 89% |
| Ge–Se | 2.306 | 1 | 0.0015 | 0.0016 | 0.0019 | 0.0025 | 0.0035 | 0.0045 | 90% |
| Ge–Se | 2.306 | 1 | 0.0015 | 0.0016 | 0.0020 | 0.0026 | 0.0036 | 0.0046 | 89% |
| Ge–Se | 2.307 | 1 | 0.0015 | 0.0016 | 0.0020 | 0.0026 | 0.0036 | 0.0047 | 91% |
| Ge–Se | 2.310 | 1 | 0.0015 | 0.0016 | 0.0020 | 0.0025 | 0.0035 | 0.0045 | 89% |
| Ge–Se | 2.311 | 1 | 0.0015 | 0.0016 | 0.0019 | 0.0025 | 0.0035 | 0.0045 | 90% |
| Ge–Se | 2.312 | 1 | 0.0015 | 0.0016 | 0.0020 | 0.0025 | 0.0035 | 0.0045 | 90% |
| Ge–Se | 2.320 | 1 | 0.0015 | 0.0016 | 0.0020 | 0.0027 | 0.0037 | 0.0048 | 88% |
| Ge–Se | 2.321 | 1 | 0.0015 | 0.0016 | 0.0021 | 0.0027 | 0.0037 | 0.0048 | 88% |
| Ge–Se | 2.324 | 1 | 0.0015 | 0.0016 | 0.0020 | 0.0027 | 0.0037 | 0.0048 | 88% |
| Ge–Se | 2.326 | 1 | 0.0015 | 0.0016 | 0.0020 | 0.0026 | 0.0037 | 0.0047 | 90% |
| Ge–Se | 2.326 | 1 | 0.0015 | 0.0016 | 0.0020 | 0.0026 | 0.0037 | 0.0048 | 89% |
| Ge–Se | 2.328 | 1 | 0.0016 | 0.0016 | 0.0021 | 0.0027 | 0.0038 | 0.0050 | 89% |
| Ge–Se | 2.330 | 1 | 0.0016 | 0.0017 | 0.0021 | 0.0028 | 0.0038 | 0.0050 | 88% |
| Ge–Se | 2.356 | 1 | 0.0016 | 0.0017 | 0.0023 | 0.0030 | 0.0042 | 0.0054 | 89% |
| Ge–Se | 2.363 | 1 | 0.0017 | 0.0018 | 0.0023 | 0.0031 | 0.0044 | 0.0057 | 89% |
| Ge–Se | 2.395 | 1 | 0.0018 | 0.0019 | 0.0025 | 0.0034 | 0.0048 | 0.0063 | 87% |
| Ge–Se | 2.410 | 1 | 0.0018 | 0.0019 | 0.0026 | 0.0035 | 0.0050 | 0.0065 | 85% |
| Ge–Se | 2.411 | 1 | 0.0018 | 0.0020 | 0.0027 | 0.0036 | 0.0052 | 0.0068 | 86% |
| Ge–Se | 2.413 | 1 | 0.0018 | 0.0020 | 0.0027 | 0.0036 | 0.0051 | 0.0066 | 84% |
| Ge–Se | 2.414 | 1 | 0.0018 | 0.0020 | 0.0027 | 0.0036 | 0.0051 | 0.0066 | 84% |
| Ge–Se | 2.420 | 1 | 0.0018 | 0.0020 | 0.0027 | 0.0036 | 0.0052 | 0.0067 | 84% |
| Ge–Se | 2.424 | 1 | 0.0019 | 0.0020 | 0.0028 | 0.0038 | 0.0053 | 0.0070 | 84% |
| Ge–Se | 2.426 | 1 | 0.0019 | 0.0020 | 0.0028 | 0.0038 | 0.0054 | 0.0070 | 83% |
| Ge–Se | 2.429 | 1 | 0.0019 | 0.0021 | 0.0029 | 0.0039 | 0.0056 | 0.0073 | 83% |
| Ge–Se | 2.433 | 1 | 0.0019 | 0.0020 | 0.0028 | 0.0038 | 0.0054 | 0.0071 | 83% |
| Ge–Se | 2.434 | 1 | 0.0019 | 0.0021 | 0.0028 | 0.0039 | 0.0055 | 0.0072 | 84% |
| Ge–Se | 2.434 | 1 | 0.0019 | 0.0021 | 0.0028 | 0.0038 | 0.0055 | 0.0071 | 84% |
| Ge–Se | 2.435 | 1 | 0.0019 | 0.0021 | 0.0029 | 0.0039 | 0.0055 | 0.0072 | 84% |
| Ge–Se | 2.435 | 1 | 0.0019 | 0.0021 | 0.0028 | 0.0038 | 0.0055 | 0.0071 | 84% |
| Ge–Se | 2.435 | 1 | 0.0019 | 0.0021 | 0.0029 | 0.0039 | 0.0055 | 0.0072 | 84% |
| Ge–Se | 2.438 | 1 | 0.0019 | 0.0021 | 0.0028 | 0.0039 | 0.0055 | 0.0072 | 83% |
| Ge–Se | 2.439 | 1 | 0.0019 | 0.0021 | 0.0029 | 0.0039 | 0.0056 | 0.0073 | 83% |
| Ge–Se | 2.440 | 1 | 0.0019 | 0.0021 | 0.0029 | 0.0040 | 0.0057 | 0.0074 | 82% |
| Ge–Se | 2.440 | 1 | 0.0019 | 0.0021 | 0.0029 | 0.0039 | 0.0056 | 0.0074 | 83% |
| Ge–Se | 2.441 | 1 | 0.0019 | 0.0021 | 0.0029 | 0.0040 | 0.0056 | 0.0074 | 84% |
| Ge–Se | 2.442 | 1 | 0.0019 | 0.0021 | 0.0029 | 0.0039 | 0.0056 | 0.0074 | 84% |
| Ge–Se | 2.444 | 1 | 0.0019 | 0.0021 | 0.0029 | 0.0040 | 0.0057 | 0.0075 | 83% |
| Ge–Se | 2.451 | 1 | 0.0020 | 0.0022 | 0.0031 | 0.0042 | 0.0060 | 0.0078 | 82% |
| Ge–Se | 2.466 | 1 | 0.0021 | 0.0024 | 0.0034 | 0.0047 | 0.0067 | 0.0088 | 82% |
| Y–Se | 2.864 | 1 | 0.0023 | 0.0029 | 0.0045 | 0.0063 | 0.0092 | 0.0121 | 77% |
| Y–Se | 2.872 | 1 | 0.0023 | 0.0029 | 0.0046 | 0.0064 | 0.0094 | 0.0124 | 77% |
| Y–Se | 2.874 | 1 | 0.0024 | 0.0029 | 0.0046 | 0.0065 | 0.0095 | 0.0126 | 77% |
| Y–Se | 2.880 | 1 | 0.0024 | 0.0030 | 0.0046 | 0.0066 | 0.0096 | 0.0126 | 80% |
| Y–Se | 2.880 | 1 | 0.0024 | 0.0030 | 0.0047 | 0.0067 | 0.0098 | 0.0129 | 75% |
| Y–Se | 2.883 | 1 | 0.0024 | 0.0030 | 0.0048 | 0.0067 | 0.0098 | 0.0130 | 79% |
| Y–Se | 2.884 | 1 | 0.0024 | 0.0030 | 0.0047 | 0.0067 | 0.0097 | 0.0128 | 77% |
| Y–Se | 2.886 | 1 | 0.0024 | 0.0031 | 0.0049 | 0.0070 | 0.0102 | 0.0134 | 79% |
| Y–Se | 2.887 | 1 | 0.0024 | 0.0030 | 0.0048 | 0.0068 | 0.0099 | 0.0130 | 77% |
| Y–Se | 2.891 | 1 | 0.0024 | 0.0031 | 0.0049 | 0.0070 | 0.0102 | 0.0135 | 74% |
| Y–Se | 2.892 | 1 | 0.0024 | 0.0031 | 0.0048 | 0.0069 | 0.0100 | 0.0133 | 79% |
| Y–Se | 2.894 | 1 | 0.0024 | 0.0031 | 0.0049 | 0.0070 | 0.0103 | 0.0136 | 76% |
| Y–Se | 2.894 | 1 | 0.0024 | 0.0031 | 0.0048 | 0.0069 | 0.0101 | 0.0133 | 74% |
| Y–Se | 2.899 | 1 | 0.0024 | 0.0031 | 0.0048 | 0.0069 | 0.0100 | 0.0133 | 74% |
| Y–Se | 2.900 | 1 | 0.0024 | 0.0031 | 0.0049 | 0.0070 | 0.0102 | 0.0135 | 74% |
| Y–Se | 2.909 | 1 | 0.0025 | 0.0033 | 0.0053 | 0.0076 | 0.0111 | 0.0147 | 74% |
| Y–Se | 2.909 | 1 | 0.0024 | 0.0031 | 0.0050 | 0.0071 | 0.0104 | 0.0137 | 73% |
| Y–Se | 2.910 | 1 | 0.0025 | 0.0033 | 0.0053 | 0.0075 | 0.0110 | 0.0146 | 76% |
| Y–Se | 2.914 | 1 | 0.0025 | 0.0033 | 0.0053 | 0.0076 | 0.0112 | 0.0148 | 76% |
| Y–Se | 2.921 | 1 | 0.0025 | 0.0034 | 0.0055 | 0.0079 | 0.0116 | 0.0153 | 68% |
| Y–Se | 2.928 | 1 | 0.0026 | 0.0035 | 0.0056 | 0.0080 | 0.0118 | 0.0156 | 75% |
| Y–Se | 2.944 | 1 | 0.0027 | 0.0038 | 0.0063 | 0.0090 | 0.0132 | 0.0175 | 66% |
| Y–Se | 2.958 | 1 | 0.0026 | 0.0035 | 0.0058 | 0.0083 | 0.0121 | 0.0161 | 66% |
| Y–Se | 2.981 | 1 | 0.0027 | 0.0038 | 0.0063 | 0.0091 | 0.0134 | 0.0178 | 64% |
| Y–Se | 3.168 | 1 | 0.0037 | 0.0061 | 0.0109 | 0.0159 | 0.0237 | 0.0314 | 43% |
| Y–Se | 3.198 | 1 | 0.0040 | 0.0072 | 0.0131 | 0.0193 | 0.0286 | 0.0381 | 43% |
| Y–Se | 3.201 | 1 | 0.0041 | 0.0074 | 0.0134 | 0.0197 | 0.0293 | 0.0390 | 45% |
| Y–Se | 3.206 | 1 | 0.0041 | 0.0076 | 0.0139 | 0.0205 | 0.0305 | 0.0405 | 43% |
| Y–Se | 3.348 | 1 | 0.0068 | 0.0187 | 0.0360 | 0.0536 | 0.0802 | 0.1067 | −11% |
| Y–Se | 3.655 | 1 | 0.0065 | 0.0170 | 0.0326 | 0.0485 | 0.0724 | 0.0965 | −14% |
| Y–Se | 3.738 | 1 | 0.0068 | 0.0182 | 0.0351 | 0.0523 | 0.0781 | 0.1041 | −15% |
| Y–Se | 3.761 | 1 | 0.0057 | 0.0139 | 0.0265 | 0.0394 | 0.0588 | 0.0783 | −5% |
| La–Se | 2.989 | 1 | 0.0022 | 0.0028 | 0.0046 | 0.0066 | 0.0096 | 0.0127 | 76% |
| La–Se | 3.007 | 1 | 0.0022 | 0.0029 | 0.0046 | 0.0066 | 0.0097 | 0.0129 | 73% |
| La–Se | 3.022 | 1 | 0.0022 | 0.0030 | 0.0049 | 0.0070 | 0.0102 | 0.0135 | 77% |
| La–Se | 3.027 | 1 | 0.0023 | 0.0032 | 0.0053 | 0.0077 | 0.0113 | 0.0149 | 72% |
| La–Se | 3.028 | 1 | 0.0022 | 0.0030 | 0.0048 | 0.0069 | 0.0101 | 0.0134 | 75% |
| La–Se | 3.031 | 1 | 0.0023 | 0.0031 | 0.0050 | 0.0072 | 0.0106 | 0.0141 | 76% |
| La–Se | 3.044 | 1 | 0.0023 | 0.0031 | 0.0050 | 0.0072 | 0.0106 | 0.0141 | 73% |
| La–Se | 3.054 | 1 | 0.0024 | 0.0035 | 0.0059 | 0.0085 | 0.0126 | 0.0166 | 70% |
| La–Se | 3.059 | 1 | 0.0023 | 0.0031 | 0.0052 | 0.0074 | 0.0109 | 0.0145 | 72% |
| La–Se | 3.060 | 1 | 0.0024 | 0.0033 | 0.0055 | 0.0080 | 0.0118 | 0.0156 | 71% |
| La–Se | 3.060 | 1 | 0.0023 | 0.0031 | 0.0052 | 0.0074 | 0.0109 | 0.0144 | 72% |
| La–Se | 3.067 | 1 | 0.0024 | 0.0033 | 0.0056 | 0.0081 | 0.0119 | 0.0157 | 67% |
| La–Se | 3.072 | 1 | 0.0024 | 0.0034 | 0.0056 | 0.0081 | 0.0120 | 0.0159 | 71% |
| La–Se | 3.081 | 1 | 0.0025 | 0.0035 | 0.0058 | 0.0084 | 0.0124 | 0.0165 | 69% |
| La–Se | 3.082 | 1 | 0.0025 | 0.0036 | 0.0061 | 0.0089 | 0.0131 | 0.0174 | 67% |
| La–Se | 3.095 | 1 | 0.0025 | 0.0036 | 0.0061 | 0.0089 | 0.0131 | 0.0174 | 67% |
| La–Se | 3.116 | 1 | 0.0026 | 0.0037 | 0.0063 | 0.0091 | 0.0134 | 0.0178 | 65% |
| La–Se | 3.121 | 1 | 0.0026 | 0.0037 | 0.0064 | 0.0092 | 0.0136 | 0.0181 | 66% |
| La–Se | 3.132 | 1 | 0.0026 | 0.0042 | 0.0074 | 0.0108 | 0.0159 | 0.0211 | 65% |
| La–Se | 3.171 | 1 | 0.0026 | 0.0043 | 0.0075 | 0.0109 | 0.0162 | 0.0215 | 61% |
| La–Se | 3.204 | 1 | 0.0030 | 0.0054 | 0.0096 | 0.0141 | 0.0210 | 0.0279 | 59% |
| La–Se | 3.229 | 1 | 0.0029 | 0.0052 | 0.0093 | 0.0136 | 0.0202 | 0.0269 | 56% |
| La–Se | 3.275 | 1 | 0.0033 | 0.0057 | 0.0103 | 0.0151 | 0.0225 | 0.0298 | 50% |
| La–Se | 3.324 | 1 | 0.0037 | 0.0071 | 0.0131 | 0.0194 | 0.0288 | 0.0383 | 41% |
| La–Se | 3.339 | 1 | 0.0034 | 0.0062 | 0.0113 | 0.0167 | 0.0248 | 0.0329 | 44% |
| La–Se | 3.347 | 1 | 0.0039 | 0.0080 | 0.0148 | 0.0218 | 0.0325 | 0.0432 | 38% |
| La–Se | 3.348 | 1 | 0.0036 | 0.0067 | 0.0124 | 0.0182 | 0.0271 | 0.0360 | 42% |
| La–Se | 3.410 | 1 | 0.0040 | 0.0081 | 0.0150 | 0.0222 | 0.0331 | 0.0440 | 30% |

Where a shell is narrow, a measurement sees its thermal σ² and the static variance of its lengths added together. By kind, and split at any gap of over 0.2 Å, these are:

| Pair | Contacts in the primitive cell | Mean length (Å) | Static variance (Å²) | Thermal σ² at 20 K (Å²) | At 300 K | Range of lengths (Å) | Range of σ² at 300 K |
| --- | --- | --- | --- | --- | --- | --- | --- |
| Li–Cl | 8 | 2.369 | 0.0095 | 0.0105 | 0.0210 | 2.245 to 2.578 | 0.0103 to 0.0600 |
| Li–Se from 2.59 Å | 7 | 2.753 | 0.0103 | 0.0119 | 0.0329 | 2.593 to 2.924 | 0.0169 to 0.0522 |
| Li–Se from 3.13 Å | 2 | 3.155 | 0.0008 | 0.0227 | 0.1112 | 3.126 to 3.184 | 0.0724 to 0.1501 |
| La–Cl | 3 | 2.764 | 0.0033 | 0.0028 | 0.0062 | 2.683 to 2.810 | 0.0045 to 0.0076 |
| Ge–Se | 48 | 2.372 | 0.0038 | 0.0017 | 0.0032 | 2.276 to 2.466 | 0.0023 to 0.0047 |
| Y–Se from 2.86 Å | 29 | 2.958 | 0.0161 | 0.0028 | 0.0104 | 2.864 to 3.348 | 0.0063 to 0.0536 |
| Y–Se from 3.65 Å | 3 | 3.718 | 0.0021 | 0.0063 | 0.0467 | 3.655 to 3.761 | 0.0394 to 0.0523 |
| La–Se | 28 | 3.135 | 0.0147 | 0.0027 | 0.0109 | 2.989 to 3.410 | 0.0066 to 0.0222 |

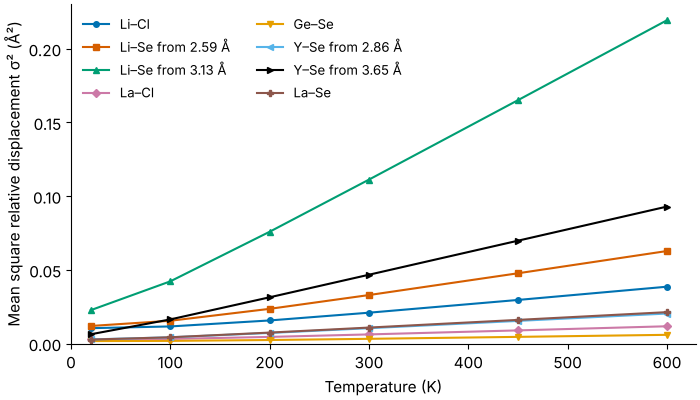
The mean σ² of each kind of near contact in F3. A stiff bond has a small value that rises slowly.

#### Pair distribution

Every pair within 13.5 Å adds a Gaussian of variance σ² at its distance. With ρᵢⱼ(r) the pairs of two elements per Å and per atom, each counted from both of its atoms, ρ the atoms per Å³ and w an element's weight, G(r) = Σ wᵢ·wⱼ·ρᵢⱼ(r)/(⟨w⟩²·r) − 4πr·ρ. Here ρ = 1/30.398. For X-rays w is taken as the atomic number, and for neutrons it is the natural element's scattering length in pymatgen's table. That length is negative for Li, whose pairs with the other elements give negative peaks. At 300 K, in 1/Å²:

| r (Å) | X-rays | neutrons |
| --- | --- | --- |
| 1.20 | −0.50 | −0.50 |
| 1.30 | −0.54 | −0.54 |
| 1.40 | −0.58 | −0.58 |
| 1.50 | −0.62 | −0.62 |
| 1.60 | −0.66 | −0.66 |
| 1.70 | −0.70 | −0.70 |
| 1.80 | −0.74 | −0.74 |
| 1.90 | −0.79 | −0.79 |
| 2.00 | −0.83 | −0.83 |
| 2.10 | −0.86 | −0.89 |
| 2.20 | −0.61 | −0.65 |
| 2.30 | 1.76 | 1.96 |
| 2.40 | 1.49 | 1.68 |
| 2.50 | 0.07 | 0.12 |
| 2.60 | −0.96 | −1.01 |
| 2.70 | −0.88 | −0.91 |
| 2.80 | −0.18 | −0.31 |
| 2.90 | 0.77 | 0.40 |
| 3.00 | 0.94 | 0.31 |
| 3.10 | 0.53 | −0.06 |
| 3.20 | −0.14 | −0.45 |
| 3.30 | −0.33 | −0.42 |
| 3.40 | −0.16 | −0.06 |
| 3.50 | 0.11 | 0.36 |
| 3.60 | 0.77 | 1.03 |
| 3.70 | 2.30 | 2.45 |
| 3.80 | 3.55 | 3.54 |
| 3.90 | 2.98 | 2.83 |
| 4.00 | 1.57 | 1.38 |
| 4.10 | 0.26 | 0.17 |
| 4.20 | −0.32 | −0.36 |
| 4.30 | −0.30 | −0.31 |
| 4.40 | −0.30 | −0.25 |
| 4.50 | −0.65 | −0.57 |
| 4.60 | −1.18 | −1.10 |
| 4.70 | −1.52 | −1.46 |
| 4.80 | −1.56 | −1.53 |
| 4.90 | −1.42 | −1.43 |
| 5.00 | −1.18 | −1.23 |
| 5.10 | −0.90 | −0.97 |
| 5.20 | −0.62 | −0.64 |
| 5.30 | −0.27 | −0.20 |
| 5.40 | 0.08 | 0.24 |
| 5.50 | 0.20 | 0.38 |
| 5.60 | 0.08 | 0.21 |
| 5.70 | 0.09 | 0.16 |
| 5.80 | 0.42 | 0.40 |
| 5.90 | 0.75 | 0.65 |
| 6.00 | 0.82 | 0.65 |
| 6.10 | 0.61 | 0.42 |
| 6.20 | 0.25 | 0.09 |
| 6.30 | 0.00 | −0.10 |
| 6.40 | 0.00 | −0.02 |
| 6.50 | 0.28 | 0.31 |
| 6.60 | 0.59 | 0.63 |
| 6.70 | 0.56 | 0.58 |
| 6.80 | 0.17 | 0.21 |
| 6.90 | −0.24 | −0.17 |
| 7.00 | −0.38 | −0.26 |
| 7.10 | −0.30 | −0.13 |
| 7.20 | −0.33 | −0.15 |
| 7.30 | −0.52 | −0.35 |
| 7.40 | −0.57 | −0.42 |
| 7.50 | −0.43 | −0.30 |
| 7.60 | −0.42 | −0.28 |
| 7.70 | −0.62 | −0.47 |
| 7.80 | −0.72 | −0.61 |
| 7.90 | −0.68 | −0.66 |
| 8.00 | −0.67 | −0.75 |

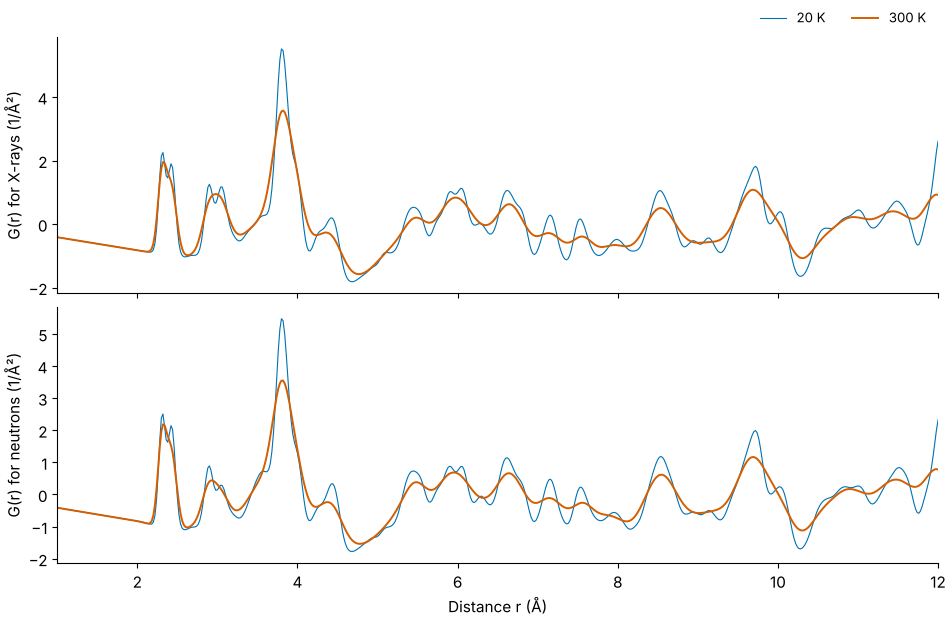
The reduced pair distribution function of F3 at 20 and 300 K, weighted for X-rays and for neutrons. The peaks' widths come from harmonic vibration alone, with no instrument's blur.

#### Kinetic energies and isotopes

An atom's kinetic energy K is half of its share of every mode's energy, and its mean force constant is its mass times its mean square angular frequency. K exceeds the classical 3kT/2 by an amount that, when hot, goes as the force constant over the mass, so among one element's sites the stiffest draws the heavy isotopes most. Modes too soft to count elsewhere are given their classical energy here. For a nominal isotope one unit heavier than the element's mean mass m, whether or not it has one, ln β = (K/kT − 3/2)/(m + 1), to first order in the mass. For the first site below at 300 K that is (42.539/25.852 − 1.5)/(6.94 + 1) = 18.32×10⁻³. Between two phases at equilibrium the difference of their 1000 ln β is the vibrational part of the fractionation, per thousand. In the heaviest elements the nucleus's size matters more.

| Element | Atoms | Nearest neighbour (Å) | K at 20 K (meV) | K at 300 K | K at 600 K | Force constant (N/m) | 1000 ln β at 300 K | At 600 K |
| --- | --- | --- | --- | --- | --- | --- | --- | --- |
| Li | 1 | 2.329 | 19.532 | 42.539 | 79.481 | 21 | 18.32 | 4.69 |
| Li | 1 | 2.349 | 25.613 | 44.647 | 80.570 | 33 | 28.59 | 7.34 |
| Li | 1 | 2.593 | 22.537 | 43.600 | 80.028 | 27 | 23.49 | 6.02 |
| Li | 1 | 2.245 | 30.535 | 47.140 | 81.902 | 48 | 40.74 | 10.59 |
| Cl | 1 | 2.245 | 13.117 | 40.875 | 78.629 | 61 | 2.22 | 0.57 |
| Cl | 1 | 2.330 | 13.358 | 40.680 | 78.521 | 54 | 2.02 | 0.51 |
| Cl | 1 | 2.285 | 14.322 | 40.996 | 78.684 | 64 | 2.35 | 0.60 |
| Cl | 1 | 2.384 | 13.378 | 40.811 | 78.589 | 58 | 2.16 | 0.55 |
| Ge | 1 | 2.305 | 18.985 | 42.479 | 79.447 | 219 | 1.94 | 0.50 |
| Ge | 1 | 2.307 | 19.283 | 42.594 | 79.507 | 226 | 2.00 | 0.51 |
| Ge | 1 | 2.289 | 19.277 | 42.647 | 79.537 | 230 | 2.03 | 0.52 |
| Ge | 1 | 2.293 | 18.934 | 42.519 | 79.470 | 222 | 1.97 | 0.50 |
| Ge | 1 | 2.302 | 18.994 | 42.521 | 79.470 | 222 | 1.97 | 0.50 |
| Ge | 1 | 2.295 | 19.264 | 42.638 | 79.532 | 229 | 2.03 | 0.52 |
| Ge | 1 | 2.305 | 18.980 | 42.480 | 79.448 | 219 | 1.94 | 0.50 |
| Ge | 1 | 2.306 | 18.969 | 42.474 | 79.445 | 219 | 1.94 | 0.50 |
| Ge | 1 | 2.305 | 18.991 | 42.499 | 79.458 | 221 | 1.95 | 0.50 |
| Ge | 1 | 2.306 | 19.052 | 42.520 | 79.469 | 222 | 1.97 | 0.50 |
| Ge | 1 | 2.276 | 19.127 | 42.595 | 79.510 | 227 | 2.01 | 0.51 |
| Ge | 1 | 2.301 | 19.002 | 42.527 | 79.473 | 223 | 1.97 | 0.50 |
| Se | 1 | 2.426 | 13.117 | 40.601 | 78.479 | 116 | 0.88 | 0.22 |
| Se | 1 | 2.395 | 13.283 | 40.707 | 78.535 | 123 | 0.93 | 0.24 |
| Se | 1 | 2.434 | 12.844 | 40.548 | 78.452 | 113 | 0.86 | 0.22 |
| Se | 1 | 2.440 | 13.119 | 40.573 | 78.465 | 114 | 0.87 | 0.22 |
| Se | 1 | 2.410 | 13.230 | 40.618 | 78.488 | 117 | 0.89 | 0.23 |
| Se | 1 | 2.429 | 12.540 | 40.483 | 78.419 | 109 | 0.82 | 0.21 |
| Se | 1 | 2.356 | 13.674 | 40.673 | 78.516 | 121 | 0.92 | 0.23 |
| Se | 1 | 2.363 | 14.021 | 40.743 | 78.551 | 125 | 0.95 | 0.24 |
| Se | 1 | 2.305 | 12.322 | 40.536 | 78.449 | 112 | 0.85 | 0.22 |
| Se | 1 | 2.306 | 13.513 | 40.720 | 78.542 | 124 | 0.94 | 0.24 |
| Se | 1 | 2.276 | 12.824 | 40.674 | 78.521 | 122 | 0.92 | 0.23 |
| Se | 1 | 2.295 | 12.381 | 40.513 | 78.438 | 111 | 0.84 | 0.21 |
| Se | 1 | 2.324 | 13.695 | 40.747 | 78.555 | 126 | 0.95 | 0.24 |
| Se | 1 | 2.310 | 14.084 | 40.863 | 78.615 | 133 | 1.01 | 0.26 |
| Se | 1 | 2.311 | 14.165 | 40.892 | 78.630 | 135 | 1.02 | 0.26 |
| Se | 1 | 2.326 | 13.861 | 40.790 | 78.577 | 128 | 0.97 | 0.25 |
| Se | 1 | 2.293 | 12.423 | 40.505 | 78.434 | 110 | 0.84 | 0.21 |
| Se | 1 | 2.289 | 12.821 | 40.626 | 78.496 | 118 | 0.89 | 0.23 |
| Se | 1 | 2.424 | 13.238 | 40.629 | 78.494 | 118 | 0.90 | 0.23 |
| Se | 1 | 2.435 | 12.911 | 40.534 | 78.445 | 112 | 0.85 | 0.22 |
| Se | 1 | 2.413 | 13.789 | 40.766 | 78.564 | 127 | 0.96 | 0.24 |
| Se | 1 | 2.435 | 12.871 | 40.531 | 78.443 | 112 | 0.85 | 0.21 |
| Se | 1 | 2.414 | 13.093 | 40.608 | 78.483 | 117 | 0.89 | 0.22 |
| Se | 1 | 2.434 | 13.017 | 40.568 | 78.462 | 114 | 0.87 | 0.22 |
| Se | 1 | 2.330 | 13.339 | 40.636 | 78.498 | 118 | 0.90 | 0.23 |
| Se | 1 | 2.328 | 13.372 | 40.644 | 78.502 | 119 | 0.90 | 0.23 |
| Se | 1 | 2.305 | 13.513 | 40.723 | 78.544 | 124 | 0.94 | 0.24 |
| Se | 1 | 2.307 | 12.377 | 40.540 | 78.451 | 113 | 0.85 | 0.22 |
| Se | 1 | 2.302 | 13.299 | 40.669 | 78.517 | 121 | 0.91 | 0.23 |
| Se | 1 | 2.301 | 13.324 | 40.677 | 78.521 | 121 | 0.92 | 0.23 |
| Se | 1 | 2.320 | 13.626 | 40.713 | 78.538 | 124 | 0.94 | 0.24 |
| Se | 1 | 2.321 | 13.656 | 40.721 | 78.542 | 124 | 0.94 | 0.24 |
| Se | 1 | 2.326 | 13.866 | 40.796 | 78.580 | 129 | 0.98 | 0.25 |
| Se | 1 | 2.312 | 14.044 | 40.863 | 78.615 | 133 | 1.01 | 0.26 |
| Se | 1 | 2.306 | 13.002 | 40.570 | 78.465 | 114 | 0.87 | 0.22 |
| Se | 1 | 2.305 | 12.961 | 40.561 | 78.461 | 114 | 0.86 | 0.22 |
| Y | 1 | 2.864 | 13.679 | 40.657 | 78.506 | 134 | 0.81 | 0.20 |
| Y | 1 | 2.880 | 13.767 | 40.667 | 78.511 | 135 | 0.81 | 0.21 |
| Y | 1 | 2.872 | 13.479 | 40.606 | 78.480 | 131 | 0.79 | 0.20 |
| Y | 1 | 2.884 | 13.590 | 40.641 | 78.498 | 133 | 0.80 | 0.20 |
| La | 1 | 3.007 | 10.535 | 39.899 | 78.121 | 125 | 0.31 | 0.08 |
| La | 1 | 2.683 | 9.711 | 39.906 | 78.127 | 126 | 0.31 | 0.08 |
| La | 1 | 2.989 | 10.586 | 39.906 | 78.124 | 125 | 0.31 | 0.08 |
| La | 1 | 3.022 | 11.102 | 40.045 | 78.195 | 141 | 0.35 | 0.09 |

### Limits

As a test, six supercells were drawn from the harmonic phonons' own distribution of displacements, with zero-point motion. This is the rms force that the harmonic constants miss in them, as a share of the whole, at the first of 100, 300 and 600 K where it passes 40%. The test's supercell is smaller than the phonons', and has harmonic constants of its own. A large share need not shift an element's mean frequency much.

| T (K) | All atoms of F3 | Li | Cl | Ge | Se | Y | La |
| --- | --- | --- | --- | --- | --- | --- | --- |
| 300 | 25% | 64% | 47% | 20% | 23% | 26% | 26% |

The motion is harmonic, so the peaks are symmetric. These values have no error bar of their own. With the force constants interpolated between the supercell's own wave vectors, F3 has imaginary modes down to 0.20i THz, which are left out of any sum that meets them. At q = (1/2, 1/2, 0) in the conventional cell's reciprocal axes, interpolation gives 0.20i THz, and a supercell that holds that wave vector gives 0.42 THz. So that mode is an artefact of the interpolation. For Li in F3 64% of the rms force isn't harmonic at 300 K, so that element's motion is rough from there. No separate long-range electric term is added to the phonons, so the splitting of longitudinal from transverse optical modes is missing at Γ and rough near it.

## Optical properties of LiLaYGe3Se9Cl in polymorph F3

Values are for ordering F3-1 (P1) alone. It stands for 93% of this polymorph's weight at 300 K, which includes any orderings that have no DFT of their own.

#### Set-up

The cell has 64 atoms, and these vectors in Å, which fix the axes x, y and z and all fractional coordinates: a₁ = (12.1187, -0.0250, -0.0004); a₂ = (-5.6710, 10.7278, -0.0009); a₃ = (-0.0523, -0.0709, 15.3301). The ground state is that of r²SCAN+rVV10 in VASP, at 600 eV on a 2×2×1 mesh, with 512 valence electrons.

```
       N       E                     dE             d eps       ncg     rms          rms(c)
DAV:   1    -0.976690924386E+03   -0.97669E+03   -0.14416E+01  4050   0.171E+01    0.416E+00
DAV:   2    -0.976572501003E+03    0.11842E+00   -0.19285E+00  5025   0.832E+00    0.416E+00
DAV:   3    -0.976558577292E+03    0.13924E-01   -0.27857E-01  4830   0.197E+00    0.310E+00
DAV:   4    -0.976543601628E+03    0.14976E-01   -0.89723E-02  5025   0.150E+00    0.167E+00
DAV:   5    -0.976544203226E+03   -0.60160E-03   -0.45166E-02  4935   0.758E-01    0.385E-01
DAV:   6    -0.976545189944E+03   -0.98672E-03   -0.85335E-03  5040   0.427E-01    0.346E-01
DAV:   7    -0.976545457698E+03   -0.26775E-03   -0.15243E-03  4980   0.166E-01    0.321E-01
DAV:   8    -0.976545702448E+03   -0.24475E-03   -0.37267E-04  4785   0.990E-02    0.250E-01
DAV:   9    -0.976546501920E+03   -0.79947E-03   -0.53083E-04  3900   0.809E-02    0.341E-02
DAV:  10    -0.976546698337E+03   -0.19642E-03   -0.66400E-05  2625   0.532E-02    0.279E-02
DAV:  11    -0.976546906591E+03   -0.20825E-03   -0.61840E-05  2520   0.446E-02    0.150E-02
DAV:  12    -0.976547280196E+03   -0.37361E-03   -0.14329E-04  2775   0.425E-02    0.847E-03
DAV:  13    -0.976547522716E+03   -0.24252E-03   -0.11845E-04  2835   0.417E-02    0.107E-02
DAV:  14    -0.976547588073E+03   -0.65357E-04   -0.19852E-05  2190   0.324E-02    0.293E-03
DAV:  15    -0.976547669518E+03   -0.81445E-04   -0.99730E-05  2790   0.326E-02    0.727E-03
DAV:  16    -0.976547672148E+03   -0.26293E-05   -0.68785E-06  2010   0.305E-02
   1 F= -.97654767E+03 E0= -.97654767E+03  d E =-.196493E-22
```

Its density was then held while many empty bands were found on other meshes. ε₂ is the sum of the squared dipoles of all the vertical transitions at each energy, broadened by Gaussians of 0.1 eV, since tetrahedra need too much memory in so large a cell. This treats electrons and holes as independent, so it has no excitons, no local fields and no transitions that need a phonon. These are the optical run's main settings.

```
ENCUT = 600
NBANDS = 794
ISMEAR = 0
SIGMA = 0.1
METAGGA = R2SCAN
LUSE_VDW = True
BPARAM = 11.95
CPARAM = 0.0093
ICHARG = 11
LOPTICS = True
OMEGAMAX = 120
NEDOS = 12001
CSHIFT = 1e-06
```

#### Convergence

Both meshes are moved off Γ by half a step, along each axis that has more than one point. A point that lies right on a light band's edge gives that edge too much weight, and here the edge is at Γ.

On the 1×1×1 mesh VASP's real part begins with the static tensor:

```
  frequency dependent      REAL DIELECTRIC FUNCTION (independent particle, no local field effects) density-density
     E(ev)        X           Y           Z
    0.000000    7.303935    8.627349   10.915442
```

On the 2×2×2 mesh VASP's real part begins with the static tensor:

```
  frequency dependent      REAL DIELECTRIC FUNCTION (independent particle, no local field effects) density-density
     E(ev)        X           Y           Z
    0.000000    6.283615    6.446003    6.378620
```

| Mesh | Distinct points | Bands | Complete to (eV) | Least direct gap (eV) | ε₁(0) along x | Along y | Along z | Mean |
| --- | --- | --- | --- | --- | --- | --- | --- | --- |
| 1×1×1 | 1 | 840 | 23.23 | 0.731 | 7.294 | 8.611 | 10.843 | 8.916 |
| 2×2×2 | 4 | 840 | 23.16 | 1.179 | 6.282 | 6.444 | 6.377 | 6.368 |

A run is complete up to its top band's lowest level, measured from the valence top. VASP rounds the number of bands up to suit its processors, so two meshes can have unlike numbers. The finer mesh is the one used from here on. As a check, the static limit was also summed directly from the dipoles at the mesh's points, as ε = 1 + (8π e²/V) Σ w r²/ΔE, where r² is the squared dipole as a mean over x, y and z, with e² = 14.400 eV Å, V = 1990.84 Å³ and w each point's weight with its spins. That gives 6.367, against 6.369 from VASP. Up to 21 eV, where both runs are complete, this sum is 8.875 on the coarser mesh and 6.311 on the finer. The table shows how this sum and the oscillator strengths build up with the transitions' energy.

| Up to (eV) | ε₁(0) so far | Electrons' worth of strength |
| --- | --- | --- |
| 2 | 1.361 | 1.31 |
| 3 | 1.846 | 6.11 |
| 4 | 2.549 | 18.55 |
| 5 | 3.490 | 46.59 |
| 6 | 4.342 | 83.95 |
| 7 | 5.011 | 124.38 |
| 8 | 5.399 | 155.52 |
| 9 | 5.660 | 182.52 |
| 10 | 5.834 | 205.21 |
| 12 | 6.065 | 244.79 |
| 14 | 6.182 | 272.98 |
| 16 | 6.238 | 290.75 |
| 18 | 6.272 | 304.79 |
| 20 | 6.296 | 317.76 |
| 22 | 6.324 | 335.28 |
| 24 | 6.335 | 343.39 |
| 26 | 6.341 | 348.95 |
| 28 | 6.353 | 361.30 |
| 30 | 6.359 | 368.90 |
| all | 6.367 | 385.74 |

A complete set of bands would give about the cell's 512 electrons, so 126 are missing, all in transitions above 23.16 eV. One electron's strength at the energy ΔE adds (4π e² ħ²/mV)/ΔE² = 0.69 eV²/ΔE² to the static permittivity. So the permittivity here is too low, by at most 126 × 0.69/23.16² = 0.16, and by less as far as those transitions lie higher.

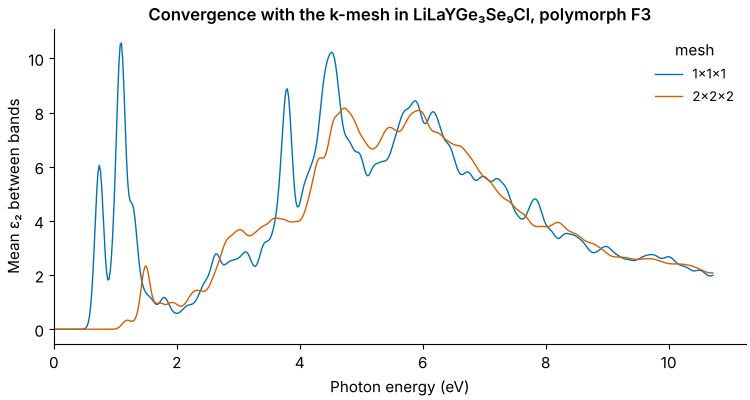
The mean ε₂ of transitions between bands on each k-mesh, as calculated, with no shift and no further smoothing.

#### The gap

The band edges were sought on the finer mesh and in a further run at the held density, at Γ and at the band edges' own points. These are VASP's levels in eV round the gap, where the edges and the least direct gap lie.

```
 k-point     2 :       0.5000    0.0000    0.0000
  band No.  band energies     occupation
    255       0.8329      2.00000
    256       1.0329      2.00000
    257       2.1500      0.00000
    258       2.3076      0.00000
 k-point     3 :       0.0000    0.0000    0.0000
  band No.  band energies     occupation
    255       0.8568      2.00000
    256       1.0238      2.00000
    257       1.7548      0.00000
    258       2.4394      0.00000
```

So r²SCAN+rVV10 has the valence top at (0.5, 0, 0) and the conduction bottom at Γ, and its gap is 1.7548 − 1.0329 = 0.722 eV. The least direct gap is 0.731 eV, at Γ.

A semilocal functional tends to make gaps too narrow, so the levels were calculated again in the hybrid HSE06. A gap needs fewer k-points than a spectrum does. It was run at 500 eV on a 2×2×1 mesh, with the band edges' own points added at no weight where the mesh lacks them. r²SCAN was run first with the same settings and no rVV10, to give the starting orbitals and a gap to compare with.

```
 k-point     2 :       0.5000    0.0000    0.0000
  band No.  band energies     occupation
    255       0.8446      2.00000
    256       1.0432      2.00000
    257       2.1766      0.00000
    258       2.3324      0.00000
 k-point     1 :       0.0000    0.0000    0.0000
  band No.  band energies     occupation
    255       0.8684      2.00000
    256       1.0339      2.00000
    257       1.7844      0.00000
    258       2.4644      0.00000
```

Its gap is 1.7844 − 1.0432 = 0.741 eV, and its least direct gap among these few points 0.750 eV. The hybrid then took these settings and cycles.

```
ENCUT = 500
NBANDS = 304
GGA = PE
LHFCALC = True
HFSCREEN = 0.20787
PRECFOCK = Fast
```

```
       N       E                     dE             d eps       ncg     rms          rms(c)
DAV:   1    -0.367499309208E+03   -0.36750E+03   -0.11449E+01  4192   0.197E+01    0.399E+00
DAV:   2    -0.367663399115E+03   -0.16409E+00   -0.12721E+00  4816   0.622E+00    0.295E+00
DAV:   3    -0.367653404208E+03    0.99949E-02   -0.96562E-02  3952   0.105E+00    0.237E+00
DAV:   4    -0.367645795052E+03    0.76092E-02   -0.40246E-02  4624   0.905E-01    0.187E+00
DAV:   5    -0.367641284503E+03    0.45105E-02   -0.44269E-03  2320   0.332E-01    0.139E+00
DAV:   6    -0.367639567758E+03    0.17167E-02   -0.99365E-03  2800   0.436E-01    0.113E+00
DAV:   7    -0.367638677454E+03    0.89030E-03   -0.11407E-03  1824   0.349E-01    0.857E-01
DAV:   8    -0.367638147873E+03    0.52958E-03   -0.11187E-03  1792   0.403E-01
   1 F= -.36763815E+03 E0= -.36763815E+03  d E =-.225776E-11
```

These are its levels at every point that was run.

```
 k-point     1 :       0.0000    0.0000    0.0000
  band No.  band energies     occupation
    255       0.5532      2.00000
    256       0.7444      2.00000
    257       1.9839      0.00000
    258       2.7105      0.00000
 k-point     2 :       0.5000    0.0000    0.0000
  band No.  band energies     occupation
    255       0.5237      2.00000
    256       0.7473      2.00000
    257       2.3885      0.00000
    258       2.5593      0.00000
 k-point     3 :       0.0000    0.5000    0.0000
  band No.  band energies     occupation
    255       0.5745      2.00000
    256       0.7431      2.00000
    257       2.4182      0.00000
    258       2.5220      0.00000
 k-point     4 :       0.5000    0.5000    0.0000
  band No.  band energies     occupation
    255       0.5467      2.00000
    256       0.7213      2.00000
    257       2.1904      0.00000
    258       2.4404      0.00000
```

The valence top lies at (0.5, 0, 0) and the conduction bottom at Γ, so the gap is 1.9839 − 0.7473 = 1.237 eV. Among these points the least direct gap is 1.240 eV, at Γ. At the same settings the hybrid thus changes the gap by +0.495 eV. Those settings, with no rVV10, a lower cutoff and fewer points, take the gap from r²SCAN+rVV10's 0.722 to 0.741 eV, which no error bar here covers. Against the gap of the spectrum's own bands, HSE06's lies 1.2366 − 0.7219 = 0.5147 eV higher. Moving all their empty levels up by that puts their least direct gap at 0.731 + 0.515 = 1.25 eV.

For an error bar both were run again on a 1×1×1 mesh. First r²SCAN, then HSE06:

```
 k-point     2 :       0.5000    0.0000    0.0000
  band No.  band energies     occupation
    255       0.8485      2.00000
    256       1.0469      2.00000
    257       2.1770      0.00000
    258       2.3349      0.00000
 k-point     1 :       0.0000    0.0000    0.0000
  band No.  band energies     occupation
    255       0.8728      2.00000
    256       1.0372      2.00000
    257       1.7857      0.00000
    258       2.4629      0.00000
```

```
 k-point     2 :       0.5000    0.0000    0.0000
  band No.  band energies     occupation
    255       0.5281      2.00000
    256       0.7521      2.00000
    257       2.3933      0.00000
    258       2.5640      0.00000
 k-point     1 :       0.0000    0.0000    0.0000
  band No.  band energies     occupation
    255       0.5567      2.00000
    256       0.7479      2.00000
    257       1.9969      0.00000
    258       2.7149      0.00000
```

Here the gaps are 1.7857 − 1.0469 = 0.739 eV and 1.9969 − 0.7521 = 1.245 eV, so the hybrid's change is +0.506 eV. HSE06's gaps on the two meshes differ by |1.2366 − 1.2448| = 0.0082 eV.

Heavy atoms' orbitals make up part of the band edges, so r²SCAN was also run with spinors and spin–orbit coupling, self-consistently on a 1×1×1 mesh with the band edges' own points added. Without the coupling it gave edges that are already printed above. These are the edges with it, where each level holds one electron.

```
 k-point     1 :       0.0000    0.0000    0.0000
  band No.  band energies     occupation
    509       0.8841      1.00000
    510       0.8842      1.00000
    511       1.0701      1.00000
    512       1.0701      1.00000
    513       1.7889      0.00000
    514       1.7889      0.00000
    515       2.4625      0.00000
    516       2.4625      0.00000
```

The gap goes from 1.7857 − 1.0469 = 0.739 eV to 1.7889 − 1.0701 = 0.719 eV, a change of -0.020 eV. Added to HSE06's gap, that gives 1.22 eV. The spectrum below leaves the coupling out.

#### Which transitions are allowed

A transition's oscillator strength along an axis is f = ΔE |r|² / (ħ²/2m), with r the dipole between its two states, read from VASP's file WAVEDER. It is added up over degenerate levels, for one spin. ħ²/2m is 3.810 eV Å². Here and below, physical constants are CODATA's. V1 is the highest filled band and C1 the lowest empty one. Here a transition counts as allowed if f reaches 0.05 along some axis, as forbidden if it stays under 0.001, and as weak in between. These are the lowest at the points of the further run, among those from at most the 11 highest filled bands to at most the 7 lowest empty ones, with r²SCAN+rVV10's own energies.

At (-0.25, 0.25, 0.25):

| ΔE (eV) | From | To | r² along x, y, z (Å²) | f along x | f along y | f along z | Kind |
| --- | --- | --- | --- | --- | --- | --- | --- |
| 1.179 | V1 (Se p 91%) | C1 (Se p 42% and Ge s 29%) | 0.1047, 0.1193, 0.3116 | 0.0324 | 0.0369 | 0.0964 | allowed |
| 1.300 | V2 (Se p 92%) | C1 (Se p 42% and Ge s 29%) | 0.0746, 0.0181, 0.0156 | 0.0255 | 0.0062 | 0.0053 | weak |
| 1.348 | V3 (Se p 91%) | C1 (Se p 42% and Ge s 29%) | 0.0559, 0.0215, 0.1463 | 0.0198 | 0.0076 | 0.0517 | allowed |
| 1.472 | V4 (Se p 88%) | C1 (Se p 42% and Ge s 29%) | 0.0669, 1.4924, 0.1913 | 0.0258 | 0.5765 | 0.0739 | allowed |
| 1.506 | V5 (Se p 88%) | C1 (Se p 42% and Ge s 29%) | 0.6820, 1.4044, 0.0625 | 0.2697 | 0.5553 | 0.0247 | allowed |
| 1.577 | V1 (Se p 91%) | C2 (Se p 42% and Ge s 31%) | 0.0036, 0.0433, 0.1526 | 0.0015 | 0.0179 | 0.0631 | allowed |
| 1.633 | V1 (Se p 91%) | C3 (Se p 44% and Ge s 31%) | 0.0042, 0.0112, 0.0903 | 0.0018 | 0.0048 | 0.0387 | weak |
| 1.634 | V6 (Se p 88%) | C1 (Se p 42% and Ge s 29%) | 0.0352, 0.0364, 0.0116 | 0.0151 | 0.0156 | 0.0050 | weak |
| 1.692 | V7 (Se p 88%) | C1 (Se p 42% and Ge s 29%) | 0.2232, 0.1363, 0.1492 | 0.0991 | 0.0605 | 0.0663 | allowed |
| 1.698 | V2 (Se p 92%) | C2 (Se p 42% and Ge s 31%) | 0.0077, 0.0016, 0.0933 | 0.0034 | 0.0007 | 0.0416 | weak |
| 1.728 | V8 (Se p 87%) | C1 (Se p 42% and Ge s 29%) | 0.0266, 0.1083, 0.0507 | 0.0121 | 0.0491 | 0.0230 | weak |
| 1.746 | V3 (Se p 91%) | C2 (Se p 42% and Ge s 31%) | 0.0018, 0.0113, 0.0041 | 0.0008 | 0.0052 | 0.0019 | weak |

At (0.5, 0, 0):

| ΔE (eV) | From | To | r² along x, y, z (Å²) | f along x | f along y | f along z | Kind |
| --- | --- | --- | --- | --- | --- | --- | --- |
| 1.117 | V1 (Se p 92%) | C1 (Se p 40%, Ge s 27% and Ge p 13%) | 0.0001, 0.0002, 1.1630 | 0.0000 | 0.0001 | 0.3410 | allowed |
| 1.275 | V1 (Se p 92%) | C2 (Se p 40%, Ge s 27% and Ge p 12%) | 0.0000, 0.0007, 0.0032 | 0.0000 | 0.0002 | 0.0011 | weak |
| 1.317 | V2 (Se p 92%) | C1 (Se p 40%, Ge s 27% and Ge p 13%) | 0.0003, 0.0001, 0.0038 | 0.0001 | 0.0000 | 0.0013 | weak |
| 1.408 | V1 (Se p 92%) | C3 (Se p 39%, Ge s 27% and Ge p 11%) | 0.0000, 0.0009, 0.3591 | 0.0000 | 0.0003 | 0.1327 | allowed |
| 1.418 | V3 (Se p 91%) | C1 (Se p 40%, Ge s 27% and Ge p 13%) | 0.0019, 0.0057, 0.0296 | 0.0007 | 0.0021 | 0.0110 | weak |
| 1.438 | V4 (Se p 89%) | C1 (Se p 40%, Ge s 27% and Ge p 13%) | 0.0003, 0.0007, 0.2352 | 0.0001 | 0.0003 | 0.0888 | allowed |
| 1.475 | V2 (Se p 92%) | C2 (Se p 40%, Ge s 27% and Ge p 12%) | 0.0002, 0.0011, 0.1217 | 0.0001 | 0.0004 | 0.0471 | weak |
| 1.576 | V3 (Se p 91%) | C2 (Se p 40%, Ge s 27% and Ge p 12%) | 0.0008, 0.0001, 0.0094 | 0.0003 | 0.0000 | 0.0039 | weak |
| 1.595 | V4 (Se p 89%) | C2 (Se p 40%, Ge s 27% and Ge p 12%) | 0.0002, 0.0010, 0.1226 | 0.0001 | 0.0004 | 0.0513 | allowed |
| 1.608 | V2 (Se p 92%) | C3 (Se p 39%, Ge s 27% and Ge p 11%) | 0.0001, 0.0013, 0.2159 | 0.0001 | 0.0006 | 0.0911 | allowed |
| 1.629 | V5 (Se p 88%) | C1 (Se p 40%, Ge s 27% and Ge p 13%) | 0.5623, 0.6296, 0.0000 | 0.2404 | 0.2691 | 0.0000 | allowed |
| 1.709 | V3 (Se p 91%) | C3 (Se p 39%, Ge s 27% and Ge p 11%) | 0.0001, 0.0007, 0.0002 | 0.0001 | 0.0003 | 0.0001 | forbidden |

At Γ:

| ΔE (eV) | From | To | r² along x, y, z (Å²) | f along x | f along y | f along z | Kind |
| --- | --- | --- | --- | --- | --- | --- | --- |
| 0.731 | V1 (Se p 92%) | C1 (Se p 38%, Ge s 31% and Se s 12%) | 0.0001, 0.0017, 5.6137 | 0.0000 | 0.0003 | 1.0771 | allowed |
| 0.898 | V2 (Se p 92%) | C1 (Se p 38%, Ge s 31% and Se s 12%) | 0.0126, 0.0014, 0.1688 | 0.0030 | 0.0003 | 0.0398 | weak |
| 0.972 | V3 (Se p 91%) | C1 (Se p 38%, Ge s 31% and Se s 12%) | 0.0055, 0.0621, 1.6369 | 0.0014 | 0.0158 | 0.4175 | allowed |
| 1.083 | V4 (Se p 88%) | C1 (Se p 38%, Ge s 31% and Se s 12%) | 0.1305, 1.3860, 0.5550 | 0.0371 | 0.3942 | 0.1578 | allowed |
| 1.097 | V5 (Se p 89%) | C1 (Se p 38%, Ge s 31% and Se s 12%) | 0.8206, 6.4237, 0.0546 | 0.2363 | 1.8496 | 0.0157 | allowed |
| 1.275 | V6 (Se p 86%) | C1 (Se p 38%, Ge s 31% and Se s 12%) | 3.5264, 0.0972, 0.0028 | 1.1804 | 0.0325 | 0.0009 | allowed |
| 1.365 | V7 (Se p 91%) | C1 (Se p 38%, Ge s 31% and Se s 12%) | 0.0684, 0.4320, 0.0004 | 0.0245 | 0.1548 | 0.0001 | allowed |
| 1.416 | V1 (Se p 92%) | C2 (Se p 39% and Ge s 30%) | 0.0003, 0.0015, 0.4023 | 0.0001 | 0.0006 | 0.1495 | allowed |
| 1.438 | V8 (Se p 86%) | C1 (Se p 38%, Ge s 31% and Se s 12%) | 0.0130, 0.0090, 0.0030 | 0.0049 | 0.0034 | 0.0011 | weak |
| 1.447 | V1 (Se p 92%) | C3 (Se p 44% and Ge s 32%) | 0.0054, 0.0003, 0.1369 | 0.0021 | 0.0001 | 0.0520 | allowed |
| 1.468 | V9 (Se p 87%) | C1 (Se p 38%, Ge s 31% and Se s 12%) | 0.0620, 0.0921, 0.0261 | 0.0239 | 0.0355 | 0.0100 | weak |
| 1.491 | V10 (Se p 86%) | C1 (Se p 38%, Ge s 31% and Se s 12%) | 0.1208, 0.0191, 0.0232 | 0.0473 | 0.0075 | 0.0091 | weak |

The lowest transition, at Γ, goes from Se p 92% to Se p 38%, Ge s 31% and Se s 12%. It is allowed, with f = 1.077 along z.

#### The spectrum

These are rows of VASP's imaginary part, every 0.1 eV and then every 0.5, on the 2×2×2 mesh, from just under the gap, before any shift.

```
  frequency dependent IMAGINARY DIELECTRIC FUNCTION (independent particle, no local field effects) density-density
     E(ev)      X         Y         Z
    0.500000    0.000000    0.000000    0.000000
    0.600000    0.000000    0.000000    0.000000
    0.700000    0.000000    0.000000    0.000000
    0.800000    0.000000    0.000000    0.000000
    0.900000    0.000069    0.000096    0.000222
    1.000000    0.006656    0.009281    0.021574
    1.100000    0.089158    0.122785    0.285317
    1.200000    0.197581    0.235293    0.558452
    1.300000    0.227033    0.246796    0.476093
    1.400000    0.614894    2.064804    0.778420
    1.500000    1.383029    4.703933    0.849233
    1.600000    0.876318    1.999513    0.993348
    1.700000    0.836814    0.789863    1.278024
    1.800000    1.012308    0.652990    1.044444
    1.900000    1.408957    0.691092    0.806833
    2.000000    1.363503    0.698027    0.752183
    2.100000    1.103588    0.701096    0.847413
    2.200000    0.954089    0.853084    1.707898
    2.300000    1.063900    0.991116    2.188987
    2.400000    1.214265    1.127532    1.900053
    2.500000    1.231062    1.361951    1.873128
    2.600000    1.367557    1.930467    2.600229
    2.700000    1.820803    3.019641    3.005034
    2.800000    2.506578    3.735408    3.518907
    2.900000    2.678489    3.759211    3.995316
    3.000000    3.096108    3.590393    4.301693
    3.100000    3.144391    3.262069    4.313827
    3.200000    3.262576    3.110650    3.982677
    3.300000    3.586384    3.599295    3.735720
    3.400000    3.713981    4.039919    3.644173
    3.500000    4.004601    4.468521    3.359908
    3.600000    4.710339    4.649378    2.936984
    3.700000    4.765055    4.455984    2.981492
    3.800000    4.641835    4.409800    2.935187
    3.900000    4.513415    4.414628    3.001651
    4.000000    4.648123    4.386224    2.978985
    4.100000    4.891843    4.790709    3.794039
    4.200000    5.097963    5.279653    5.835677
    4.300000    5.198397    5.693861    7.852996
    4.400000    5.122027    5.753304    8.074122
    4.500000    5.608074    5.860260   10.197175
    4.600000    6.676274    6.189611   10.919965
    4.700000    7.747331    6.686786   10.054937
    4.800000    8.364589    6.926281    8.685088
    4.900000    7.945599    7.319797    7.700075
    5.000000    7.900425    7.281577    6.301726
    5.100000    7.702772    7.016972    5.670544
    5.200000    7.380390    6.940010    5.666414
    5.300000    7.636221    7.061496    6.065442
    5.400000    7.919834    7.455013    6.701574
    5.500000    8.049891    7.486536    6.761876
    5.600000    7.753781    7.136344    6.968708
    5.700000    7.833206    6.991719    7.699457
    5.800000    7.995623    7.339534    8.461217
    5.900000    8.052067    7.500326    8.632454
    6.000000    8.112041    7.394453    8.400275
    6.100000    7.794975    7.229655    7.530301
    6.200000    7.943289    7.117923    6.792783
    6.300000    7.925681    7.084018    6.512090
    6.400000    7.720242    6.826160    6.309721
    6.500000    7.475452    6.998710    6.052497
    6.600000    7.319301    7.190082    5.821532
    6.700000    7.229548    7.060260    5.383921
    6.800000    7.108180    6.734087    4.919842
    6.900000    6.767819    6.243515    4.684313
    7.000000    6.408675    5.833440    4.630922
    7.100000    6.081345    5.654337    4.559168
    7.200000    5.636792    5.411257    4.359884
    7.300000    5.325150    5.104073    4.174011
    7.400000    5.247331    4.797799    4.101425
    7.500000    4.949578    4.708790    3.855548
    7.600000    4.462809    4.698427    3.798127
    7.700000    4.038086    4.397891    3.909112
    7.800000    3.718160    4.044767    3.736918
    7.900000    3.570304    4.064861    3.750822
    8.000000    3.541491    4.051094    3.771839
    8.100000    3.620123    4.045913    3.838275
    8.200000    3.605915    4.105785    4.091535
    8.300000    3.431565    3.869024    4.076463
    8.400000    3.229894    3.625910    3.998753
    8.500000    3.152561    3.500869    3.874239
    8.600000    3.119864    3.348100    3.516730
    8.700000    3.107578    3.165910    3.355491
    8.800000    3.078960    2.988969    3.325093
    8.900000    2.865021    2.877661    3.190132
    9.000000    2.651454    2.760417    2.975010
    9.100000    2.536272    2.713103    2.803410
    9.200000    2.496190    2.734577    2.771138
    9.300000    2.462174    2.738481    2.733717
    9.400000    2.569687    2.588226    2.641254
    9.500000    2.646935    2.513833    2.570004
    9.600000    2.580954    2.629566    2.579490
    9.700000    2.551214    2.684487    2.564264
    9.800000    2.554009    2.577160    2.585178
    9.900000    2.542595    2.459899    2.472685
   10.000000    2.456019    2.418806    2.380417
   10.100000    2.422721    2.378754    2.423233
   10.200000    2.411507    2.341502    2.472054
   10.300000    2.343451    2.281491    2.496648
   10.400000    2.285873    2.229813    2.464143
   10.500000    2.194781    2.136166    2.360157
   10.600000    2.070937    2.087608    2.188230
   10.700000    1.989968    2.056700    2.187594
   11.000000    1.826129    2.033262    1.909320
   11.500000    1.688893    1.701931    1.766167
   12.000000    1.495099    1.537351    1.622020
   12.500000    1.365842    1.404892    1.348006
   13.000000    1.185156    1.222961    1.143007
   13.500000    1.016812    0.994785    1.038423
   14.000000    0.796962    0.807362    0.881698
   14.500000    0.652095    0.691772    0.778376
   15.000000    0.583398    0.626496    0.716643
   15.500000    0.544305    0.578797    0.604402
   16.000000    0.494970    0.531962    0.552982
   16.500000    0.477541    0.464356    0.507119
   17.000000    0.434601    0.443184    0.466797
   17.500000    0.409298    0.421484    0.438970
   18.000000    0.394378    0.396513    0.385622
   18.500000    0.365185    0.390403    0.374452
   19.000000    0.334463    0.342391    0.408692
   19.500000    0.363444    0.362161    0.382251
   20.000000    0.374623    0.374196    0.353397
   20.500000    0.479310    0.516548    0.415926
   21.000000    0.464259    0.497538    0.542878
   21.500000    0.507831    0.555537    0.417782
   22.000000    0.293779    0.308491    0.385128
   22.500000    0.232961    0.203785    0.261576
   23.000000    0.175330    0.178432    0.190008
```

Every transition under 30 eV was moved up by the 0.515 eV that brings the gap to HSE06's, with its dipole kept, and ε₁ was found again. That takes the mean static permittivity from 6.37 to 5.82, with principal values from 5.64 to 5.99.

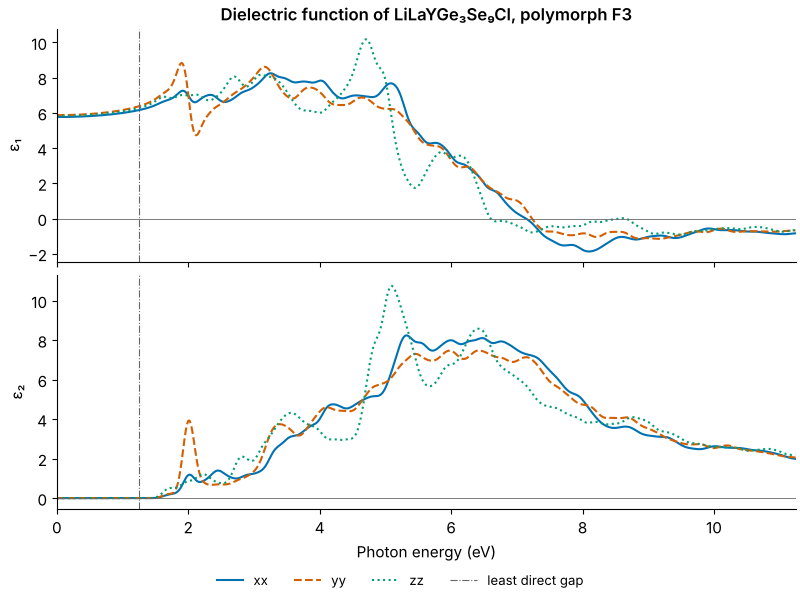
The real (top) and imaginary (bottom) diagonal parts of the dielectric tensor from independent transitions in r²SCAN+rVV10, moved up by 0.51 eV to HSE06's gap, smoothed by 0.05 eV.

The table gives the tensor that results, in the axes above, each value as a mean over 0.02 eV. The complex index is n + ik = √ε, the absorption coefficient is α = 4πk/λ, and the reflectance face on is |(√ε − 1)/(√ε + 1)|². In the table n, k and α are those of the mean of the tensor's diagonal, and R is the mean over its three principal polarisations.

| Energy (eV) | ε₁ xx | ε₁ yy | ε₁ zz | ε₁ xy | ε₁ xz | ε₁ yz | ε₂ xx | ε₂ yy | ε₂ zz | ε₂ xy | ε₂ xz | ε₂ yz | n | k | α (1/µm) | R (%) |
| --- | --- | --- | --- | --- | --- | --- | --- | --- | --- | --- | --- | --- | --- | --- | --- | --- |
| 0.0 | 5.76 | 5.87 | 5.83 | 0.17 | 0.00 | -0.01 | 0.00 | 0.00 | 0.00 | 0.00 | 0.00 | 0.00 | 2.412 | 0.000 | 0.00 | 17.1 |
| 0.3 | 5.78 | 5.89 | 5.85 | 0.17 | 0.00 | -0.01 | 0.00 | 0.00 | 0.00 | 0.00 | 0.00 | 0.00 | 2.417 | 0.000 | 0.00 | 17.2 |
| 0.4 | 5.80 | 5.91 | 5.86 | 0.17 | 0.00 | -0.01 | 0.00 | 0.00 | 0.00 | 0.00 | 0.00 | 0.00 | 2.420 | 0.000 | 0.00 | 17.2 |
| 0.5 | 5.82 | 5.93 | 5.88 | 0.18 | 0.00 | -0.01 | 0.00 | 0.00 | 0.00 | 0.00 | 0.00 | 0.00 | 2.424 | 0.000 | 0.00 | 17.3 |
| 0.6 | 5.84 | 5.96 | 5.91 | 0.18 | 0.00 | -0.01 | 0.00 | 0.00 | 0.00 | 0.00 | 0.00 | 0.00 | 2.430 | 0.000 | 0.00 | 17.4 |
| 0.7 | 5.87 | 6.00 | 5.94 | 0.19 | 0.00 | -0.01 | 0.00 | 0.00 | 0.00 | 0.00 | 0.00 | 0.00 | 2.437 | 0.000 | 0.00 | 17.5 |
| 0.8 | 5.90 | 6.04 | 5.98 | 0.19 | 0.00 | -0.01 | 0.00 | 0.00 | 0.00 | 0.00 | 0.00 | 0.00 | 2.445 | 0.000 | 0.00 | 17.6 |
| 0.9 | 5.95 | 6.10 | 6.03 | 0.20 | 0.00 | -0.01 | 0.00 | 0.00 | 0.00 | 0.00 | 0.00 | 0.00 | 2.454 | 0.000 | 0.00 | 17.7 |
| 1.0 | 5.99 | 6.16 | 6.08 | 0.21 | 0.00 | -0.01 | 0.00 | 0.00 | 0.00 | 0.00 | 0.00 | 0.00 | 2.465 | 0.000 | 0.00 | 17.9 |
| 1.1 | 6.05 | 6.23 | 6.15 | 0.22 | 0.00 | -0.01 | 0.00 | 0.00 | 0.00 | 0.00 | 0.00 | 0.00 | 2.479 | 0.000 | 0.00 | 18.1 |
| 1.2 | 6.12 | 6.32 | 6.23 | 0.23 | 0.00 | -0.01 | 0.00 | 0.00 | 0.00 | 0.00 | 0.00 | 0.00 | 2.494 | 0.000 | 0.00 | 18.3 |
| 1.3 | 6.20 | 6.43 | 6.33 | 0.25 | 0.00 | 0.00 | 0.00 | 0.00 | 0.00 | 0.00 | 0.00 | 0.00 | 2.514 | 0.000 | 0.00 | 18.5 |
| 1.4 | 6.30 | 6.57 | 6.45 | 0.28 | 0.00 | 0.00 | 0.00 | 0.00 | 0.00 | 0.00 | 0.00 | 0.00 | 2.538 | 0.000 | 0.00 | 18.9 |
| 1.5 | 6.43 | 6.78 | 6.65 | 0.30 | 0.00 | 0.00 | 0.00 | 0.01 | 0.01 | 0.00 | 0.00 | 0.00 | 2.573 | 0.001 | 0.02 | 19.4 |
| 1.6 | 6.62 | 7.06 | 6.94 | 0.34 | 0.00 | 0.01 | 0.07 | 0.09 | 0.22 | -0.05 | 0.00 | 0.01 | 2.622 | 0.024 | 0.39 | 20.0 |
| 1.7 | 6.73 | 7.28 | 6.85 | 0.53 | 0.00 | 0.01 | 0.19 | 0.24 | 0.56 | -0.11 | 0.00 | 0.04 | 2.638 | 0.063 | 1.08 | 20.3 |
| 1.8 | 6.92 | 7.90 | 6.86 | 0.85 | -0.02 | -0.04 | 0.22 | 0.21 | 0.47 | 0.02 | 0.00 | 0.09 | 2.688 | 0.056 | 1.03 | 20.9 |
| 1.9 | 7.34 | 9.30 | 7.05 | 1.35 | -0.02 | -0.17 | 0.53 | 1.60 | 0.69 | 0.64 | -0.03 | 0.01 | 2.815 | 0.168 | 3.23 | 22.5 |
| 2.0 | 7.02 | 7.16 | 6.95 | 0.39 | 0.04 | -0.07 | 1.35 | 4.70 | 0.87 | 2.03 | -0.05 | -0.14 | 2.688 | 0.429 | 8.70 | 22.8 |
| 2.1 | 6.47 | 4.26 | 7.07 | -1.06 | 0.07 | 0.03 | 0.91 | 2.39 | 0.95 | 1.08 | 0.02 | -0.09 | 2.452 | 0.288 | 6.13 | 19.2 |
| 2.2 | 6.86 | 5.30 | 6.96 | -0.89 | 0.00 | 0.02 | 0.80 | 0.82 | 1.26 | 0.27 | 0.08 | -0.04 | 2.531 | 0.190 | 4.23 | 18.9 |
| 2.3 | 7.02 | 5.90 | 6.65 | -0.71 | -0.05 | 0.02 | 0.99 | 0.67 | 1.12 | -0.18 | 0.03 | -0.04 | 2.561 | 0.182 | 4.24 | 19.3 |
| 2.4 | 7.00 | 6.30 | 6.82 | -0.30 | -0.07 | 0.04 | 1.38 | 0.68 | 0.84 | -0.51 | 0.00 | -0.04 | 2.596 | 0.186 | 4.53 | 19.9 |
| 2.5 | 6.61 | 6.50 | 7.14 | 0.22 | -0.02 | 0.07 | 1.39 | 0.70 | 0.74 | -0.41 | -0.08 | 0.00 | 2.605 | 0.181 | 4.59 | 20.1 |
| 2.6 | 6.63 | 6.81 | 7.70 | 0.33 | 0.05 | 0.03 | 1.11 | 0.69 | 0.78 | -0.09 | -0.02 | 0.05 | 2.660 | 0.162 | 4.26 | 20.7 |
| 2.7 | 6.82 | 7.12 | 8.20 | 0.31 | 0.01 | -0.03 | 0.98 | 0.83 | 1.56 | 0.01 | 0.01 | 0.03 | 2.725 | 0.206 | 5.64 | 21.6 |
| 2.8 | 7.15 | 7.33 | 7.70 | 0.34 | 0.01 | -0.04 | 1.03 | 0.98 | 2.20 | 0.12 | -0.03 | -0.01 | 2.732 | 0.257 | 7.30 | 21.9 |
| 2.9 | 7.26 | 7.63 | 7.40 | 0.27 | 0.06 | 0.00 | 1.21 | 1.10 | 1.95 | 0.19 | 0.00 | -0.05 | 2.738 | 0.259 | 7.62 | 22.0 |
| 3.0 | 7.47 | 8.02 | 7.88 | 0.31 | 0.03 | 0.04 | 1.22 | 1.33 | 1.82 | 0.20 | 0.06 | -0.02 | 2.803 | 0.260 | 7.90 | 22.8 |
| 3.1 | 7.77 | 8.54 | 8.25 | 0.33 | -0.01 | 0.04 | 1.35 | 1.83 | 2.50 | 0.29 | 0.03 | 0.01 | 2.880 | 0.329 | 10.34 | 24.0 |
| 3.2 | 8.24 | 8.66 | 8.05 | 0.35 | 0.05 | 0.02 | 1.70 | 2.87 | 2.95 | 0.41 | 0.03 | 0.01 | 2.916 | 0.430 | 13.94 | 24.9 |
| 3.3 | 8.22 | 8.03 | 8.04 | 0.21 | -0.01 | 0.06 | 2.46 | 3.65 | 3.42 | 0.66 | 0.17 | 0.02 | 2.898 | 0.548 | 18.33 | 25.3 |
| 3.4 | 8.00 | 7.34 | 7.72 | -0.10 | -0.18 | 0.03 | 2.67 | 3.78 | 3.92 | 0.53 | 0.07 | 0.12 | 2.838 | 0.609 | 20.97 | 24.9 |
| 3.5 | 7.96 | 6.93 | 7.23 | 0.02 | -0.13 | -0.13 | 3.02 | 3.63 | 4.29 | 0.46 | -0.07 | 0.06 | 2.792 | 0.653 | 23.16 | 24.7 |
| 3.6 | 7.69 | 6.73 | 6.62 | -0.14 | -0.03 | -0.03 | 3.15 | 3.32 | 4.34 | 0.56 | -0.11 | -0.07 | 2.729 | 0.660 | 24.10 | 24.0 |
| 3.7 | 7.77 | 7.13 | 6.18 | -0.22 | 0.05 | 0.03 | 3.23 | 3.09 | 4.04 | 0.39 | -0.07 | 0.04 | 2.726 | 0.633 | 23.75 | 23.8 |
| 3.8 | 7.79 | 7.46 | 6.12 | -0.13 | 0.06 | -0.04 | 3.52 | 3.50 | 3.74 | 0.42 | 0.05 | 0.06 | 2.747 | 0.653 | 25.15 | 24.1 |
| 3.9 | 7.67 | 7.43 | 6.11 | -0.32 | -0.06 | -0.10 | 3.72 | 3.97 | 3.65 | 0.53 | 0.04 | 0.02 | 2.747 | 0.688 | 27.20 | 24.3 |
| 4.0 | 7.89 | 7.23 | 5.95 | -0.52 | -0.03 | -0.05 | 3.92 | 4.40 | 3.43 | 0.31 | 0.00 | -0.08 | 2.744 | 0.714 | 28.94 | 24.4 |
| 4.1 | 7.67 | 6.76 | 6.20 | -0.41 | -0.07 | -0.02 | 4.65 | 4.66 | 2.98 | 0.06 | 0.01 | -0.03 | 2.728 | 0.751 | 31.21 | 24.5 |
| 4.2 | 7.13 | 6.45 | 6.65 | -0.24 | -0.07 | -0.03 | 4.76 | 4.49 | 2.98 | 0.04 | -0.05 | -0.05 | 2.705 | 0.754 | 32.11 | 24.4 |
| 4.3 | 6.81 | 6.45 | 6.93 | -0.18 | -0.05 | 0.02 | 4.68 | 4.42 | 2.94 | 0.09 | -0.07 | -0.04 | 2.699 | 0.744 | 32.40 | 24.3 |
| 4.4 | 6.85 | 6.43 | 7.45 | -0.12 | 0.00 | 0.00 | 4.49 | 4.42 | 2.98 | 0.15 | -0.09 | -0.01 | 2.728 | 0.727 | 32.42 | 24.5 |
| 4.5 | 6.99 | 6.61 | 8.10 | -0.23 | 0.03 | -0.01 | 4.64 | 4.37 | 2.96 | 0.29 | -0.03 | -0.02 | 2.783 | 0.717 | 32.71 | 25.1 |
| 4.6 | 6.99 | 6.89 | 9.48 | -0.36 | -0.03 | 0.00 | 4.87 | 4.73 | 3.53 | 0.17 | -0.06 | -0.03 | 2.892 | 0.757 | 35.28 | 26.7 |
| 4.7 | 6.93 | 6.86 | 10.39 | -0.35 | 0.05 | 0.02 | 5.04 | 5.20 | 5.45 | 0.14 | -0.08 | -0.01 | 2.973 | 0.879 | 41.88 | 28.2 |
| 4.8 | 6.88 | 6.58 | 9.60 | -0.43 | 0.06 | -0.01 | 5.18 | 5.64 | 7.72 | 0.04 | -0.02 | 0.01 | 2.962 | 1.043 | 50.76 | 29.2 |
| 4.9 | 7.00 | 6.29 | 8.45 | -0.33 | 0.03 | -0.05 | 5.13 | 5.73 | 8.11 | -0.06 | -0.01 | 0.00 | 2.904 | 1.089 | 54.08 | 29.1 |
| 5.0 | 7.55 | 6.22 | 8.28 | -0.31 | 0.05 | -0.05 | 5.50 | 5.85 | 9.91 | -0.04 | -0.01 | -0.07 | 2.963 | 1.196 | 60.60 | 30.6 |
| 5.1 | 7.73 | 6.24 | 5.38 | -0.34 | 0.04 | 0.05 | 6.48 | 6.09 | 10.99 | -0.10 | 0.01 | -0.08 | 2.882 | 1.362 | 70.41 | 32.0 |
| 5.2 | 7.39 | 6.09 | 3.48 | -0.27 | 0.01 | 0.03 | 7.58 | 6.63 | 10.11 | -0.18 | 0.02 | -0.01 | 2.787 | 1.454 | 76.64 | 32.8 |
| 5.3 | 6.18 | 5.65 | 2.37 | -0.26 | 0.03 | 0.03 | 8.37 | 6.93 | 8.88 | -0.20 | 0.01 | 0.00 | 2.653 | 1.519 | 81.60 | 32.8 |
| 5.4 | 5.15 | 5.24 | 1.78 | -0.15 | -0.01 | -0.01 | 8.03 | 7.29 | 7.86 | -0.31 | 0.06 | -0.01 | 2.528 | 1.528 | 83.62 | 32.2 |
| 5.5 | 4.91 | 4.55 | 1.75 | 0.00 | -0.06 | 0.00 | 7.88 | 7.30 | 6.45 | -0.25 | 0.01 | -0.04 | 2.435 | 1.480 | 82.52 | 30.8 |
| 5.6 | 4.31 | 4.23 | 2.51 | 0.03 | -0.05 | 0.04 | 7.78 | 7.04 | 5.71 | -0.12 | -0.06 | -0.06 | 2.393 | 1.430 | 81.16 | 29.4 |
| 5.7 | 4.26 | 4.13 | 3.22 | -0.06 | 0.04 | 0.09 | 7.40 | 6.94 | 5.64 | -0.11 | -0.10 | 0.01 | 2.405 | 1.384 | 79.94 | 28.7 |
| 5.8 | 4.32 | 4.14 | 3.76 | -0.05 | 0.13 | 0.00 | 7.58 | 7.03 | 5.97 | -0.24 | -0.01 | 0.07 | 2.454 | 1.398 | 82.17 | 29.2 |
| 5.9 | 4.05 | 3.89 | 3.76 | 0.25 | 0.05 | -0.04 | 7.87 | 7.40 | 6.64 | -0.33 | 0.17 | -0.02 | 2.468 | 1.479 | 88.47 | 30.5 |
| 6.0 | 3.55 | 3.31 | 3.41 | 0.47 | -0.17 | -0.02 | 8.05 | 7.51 | 6.77 | 0.06 | 0.06 | -0.03 | 2.410 | 1.544 | 93.90 | 31.2 |
| 6.1 | 3.12 | 2.87 | 3.58 | 0.24 | -0.06 | 0.05 | 7.81 | 7.20 | 6.91 | 0.33 | -0.11 | -0.08 | 2.362 | 1.546 | 95.61 | 31.0 |
| 6.2 | 3.12 | 2.94 | 3.54 | 0.07 | 0.04 | 0.08 | 7.81 | 6.98 | 7.60 | 0.41 | -0.04 | 0.07 | 2.379 | 1.569 | 98.57 | 31.4 |
| 6.3 | 2.76 | 2.95 | 2.91 | -0.14 | -0.03 | -0.07 | 7.98 | 7.26 | 8.34 | 0.41 | -0.01 | 0.01 | 2.371 | 1.658 | 105.88 | 32.8 |
| 6.4 | 2.51 | 2.48 | 1.88 | -0.31 | 0.00 | 0.04 | 8.02 | 7.51 | 8.62 | 0.37 | -0.08 | -0.07 | 2.309 | 1.743 | 113.06 | 34.0 |
| 6.5 | 1.98 | 2.03 | 0.80 | -0.48 | 0.05 | 0.05 | 8.16 | 7.43 | 8.49 | 0.20 | -0.05 | 0.01 | 2.212 | 1.814 | 119.50 | 35.0 |
| 6.6 | 1.62 | 1.70 | -0.11 | -0.53 | 0.07 | 0.04 | 7.82 | 7.26 | 7.68 | -0.06 | 0.01 | 0.02 | 2.090 | 1.815 | 121.44 | 35.2 |
| 6.7 | 1.53 | 1.54 | -0.16 | -0.34 | -0.03 | -0.02 | 7.90 | 7.11 | 6.86 | -0.30 | 0.02 | 0.09 | 2.040 | 1.787 | 121.36 | 34.7 |
| 6.8 | 1.01 | 1.27 | -0.14 | -0.11 | 0.00 | -0.12 | 7.94 | 7.11 | 6.54 | -0.23 | -0.08 | -0.06 | 1.993 | 1.806 | 124.44 | 34.9 |
| 6.9 | 0.62 | 1.07 | -0.23 | -0.15 | 0.09 | 0.06 | 7.75 | 6.86 | 6.34 | -0.15 | -0.02 | -0.14 | 1.935 | 1.805 | 126.20 | 34.9 |
| 7.0 | 0.28 | 1.06 | -0.41 | -0.04 | 0.02 | 0.13 | 7.50 | 6.94 | 6.08 | -0.23 | 0.06 | 0.00 | 1.892 | 1.808 | 128.27 | 35.1 |
| 7.1 | 0.10 | 0.74 | -0.57 | 0.04 | -0.04 | 0.06 | 7.33 | 7.14 | 5.86 | -0.07 | -0.02 | 0.06 | 1.853 | 1.828 | 131.58 | 35.7 |
| 7.2 | -0.15 | 0.14 | -0.81 | -0.04 | 0.03 | 0.01 | 7.24 | 7.12 | 5.47 | -0.03 | -0.07 | 0.07 | 1.780 | 1.856 | 135.42 | 36.5 |
| 7.3 | -0.54 | -0.35 | -0.77 | -0.06 | 0.07 | -0.03 | 7.16 | 6.80 | 4.98 | 0.03 | -0.04 | 0.01 | 1.701 | 1.856 | 137.32 | 36.7 |
| 7.4 | -0.96 | -0.71 | -0.57 | -0.20 | 0.11 | 0.02 | 6.84 | 6.34 | 4.71 | 0.02 | 0.01 | 0.00 | 1.622 | 1.838 | 137.83 | 36.5 |
| 7.5 | -1.19 | -0.74 | -0.43 | -0.24 | 0.06 | 0.02 | 6.44 | 5.87 | 4.63 | -0.12 | 0.07 | 0.03 | 1.568 | 1.801 | 136.92 | 36.0 |
| 7.6 | -1.40 | -0.76 | -0.46 | -0.18 | 0.03 | 0.01 | 6.14 | 5.68 | 4.58 | -0.25 | 0.08 | 0.03 | 1.527 | 1.790 | 137.85 | 36.1 |
| 7.7 | -1.56 | -0.89 | -0.52 | 0.02 | -0.02 | -0.01 | 5.70 | 5.44 | 4.39 | -0.27 | 0.08 | 0.06 | 1.463 | 1.769 | 138.05 | 36.1 |
| 7.8 | -1.49 | -0.96 | -0.45 | 0.07 | -0.07 | -0.04 | 5.36 | 5.15 | 4.20 | -0.13 | 0.04 | 0.02 | 1.419 | 1.727 | 136.54 | 35.5 |
| 7.9 | -1.52 | -0.94 | -0.42 | 0.04 | -0.07 | -0.04 | 5.26 | 4.85 | 4.12 | -0.04 | -0.06 | 0.03 | 1.393 | 1.703 | 136.36 | 35.2 |
| 8.0 | -1.80 | -0.82 | -0.44 | -0.07 | 0.05 | -0.08 | 5.01 | 4.72 | 3.90 | -0.03 | -0.07 | -0.03 | 1.348 | 1.685 | 136.59 | 35.2 |
| 8.1 | -1.89 | -0.90 | -0.19 | -0.08 | 0.05 | -0.02 | 4.53 | 4.70 | 3.78 | -0.13 | 0.01 | -0.08 | 1.315 | 1.649 | 135.42 | 34.8 |
| 8.2 | -1.81 | -1.09 | -0.17 | 0.00 | 0.04 | 0.02 | 4.09 | 4.44 | 3.90 | -0.15 | 0.01 | -0.06 | 1.274 | 1.627 | 135.22 | 35.0 |
| 8.3 | -1.58 | -0.96 | -0.22 | 0.01 | 0.04 | 0.09 | 3.76 | 4.07 | 3.76 | -0.09 | 0.03 | -0.03 | 1.235 | 1.564 | 131.53 | 33.8 |
| 8.4 | -1.34 | -0.75 | -0.06 | 0.01 | 0.02 | 0.06 | 3.58 | 4.06 | 3.73 | -0.09 | 0.06 | 0.07 | 1.254 | 1.513 | 128.79 | 32.2 |
| 8.5 | -1.11 | -0.77 | -0.06 | -0.01 | -0.03 | -0.03 | 3.53 | 4.06 | 3.77 | -0.02 | 0.04 | 0.06 | 1.264 | 1.498 | 129.03 | 31.6 |
| 8.6 | -1.02 | -0.74 | 0.04 | -0.13 | -0.01 | -0.01 | 3.62 | 4.04 | 3.83 | -0.08 | 0.01 | 0.00 | 1.284 | 1.491 | 129.94 | 31.2 |
| 8.7 | -1.11 | -0.90 | -0.04 | -0.08 | 0.00 | 0.00 | 3.63 | 4.12 | 4.07 | -0.23 | 0.04 | 0.02 | 1.287 | 1.530 | 134.93 | 32.4 |
| 8.8 | -1.22 | -1.13 | -0.36 | 0.05 | -0.05 | 0.00 | 3.46 | 3.91 | 4.11 | -0.24 | 0.06 | 0.03 | 1.230 | 1.555 | 138.65 | 33.7 |
| 8.9 | -1.14 | -1.13 | -0.54 | 0.09 | -0.11 | -0.04 | 3.24 | 3.64 | 3.99 | -0.22 | -0.04 | 0.05 | 1.184 | 1.530 | 138.05 | 33.7 |
| 9.0 | -1.03 | -1.11 | -0.77 | 0.19 | 0.00 | -0.08 | 3.17 | 3.52 | 3.89 | -0.22 | -0.11 | -0.01 | 1.159 | 1.521 | 138.72 | 33.6 |
| 9.1 | -0.99 | -1.14 | -0.91 | 0.29 | 0.08 | -0.05 | 3.13 | 3.38 | 3.57 | -0.09 | -0.03 | -0.04 | 1.117 | 1.504 | 138.72 | 33.8 |
| 9.2 | -0.95 | -1.17 | -0.79 | 0.21 | 0.02 | -0.05 | 3.10 | 3.19 | 3.37 | 0.04 | 0.03 | -0.06 | 1.094 | 1.472 | 137.23 | 33.3 |
| 9.3 | -1.04 | -1.08 | -0.81 | 0.16 | -0.01 | 0.01 | 3.10 | 3.00 | 3.34 | 0.05 | -0.03 | -0.10 | 1.076 | 1.461 | 137.70 | 33.3 |
| 9.4 | -1.13 | -1.00 | -0.89 | 0.15 | 0.06 | 0.04 | 2.90 | 2.90 | 3.21 | 0.09 | -0.04 | -0.05 | 1.040 | 1.445 | 137.63 | 33.5 |
| 9.5 | -1.08 | -0.92 | -0.93 | 0.08 | 0.07 | 0.06 | 2.69 | 2.78 | 3.01 | 0.13 | 0.02 | -0.06 | 1.004 | 1.408 | 135.61 | 33.2 |
| 9.6 | -0.92 | -0.81 | -0.82 | 0.02 | 0.03 | 0.09 | 2.54 | 2.71 | 2.81 | 0.08 | 0.03 | 0.02 | 0.992 | 1.355 | 131.84 | 31.7 |
| 9.7 | -0.80 | -0.72 | -0.71 | 0.05 | 0.05 | 0.01 | 2.50 | 2.72 | 2.77 | 0.06 | 0.03 | 0.05 | 1.006 | 1.325 | 130.26 | 30.4 |
| 9.8 | -0.66 | -0.75 | -0.70 | 0.05 | 0.02 | -0.04 | 2.46 | 2.75 | 2.74 | 0.11 | 0.07 | -0.01 | 1.010 | 1.312 | 130.33 | 29.9 |
| 9.9 | -0.55 | -0.80 | -0.68 | -0.03 | -0.02 | 0.01 | 2.55 | 2.62 | 2.65 | 0.14 | 0.05 | -0.08 | 1.005 | 1.298 | 130.26 | 29.5 |
| 10.0 | -0.60 | -0.65 | -0.61 | -0.11 | -0.02 | 0.08 | 2.65 | 2.51 | 2.58 | 0.09 | 0.02 | -0.03 | 1.008 | 1.279 | 129.67 | 28.9 |
| 10.1 | -0.67 | -0.55 | -0.55 | -0.10 | -0.03 | 0.05 | 2.60 | 2.61 | 2.58 | -0.01 | 0.02 | 0.02 | 1.017 | 1.276 | 130.58 | 28.6 |
| 10.2 | -0.65 | -0.65 | -0.55 | -0.04 | -0.03 | 0.05 | 2.55 | 2.69 | 2.56 | -0.03 | -0.04 | 0.01 | 1.015 | 1.283 | 132.59 | 28.9 |
| 10.3 | -0.66 | -0.78 | -0.56 | -0.03 | 0.07 | 0.04 | 2.55 | 2.59 | 2.58 | 0.00 | -0.03 | 0.06 | 0.998 | 1.289 | 134.55 | 29.4 |
| 10.4 | -0.69 | -0.75 | -0.63 | -0.04 | 0.05 | -0.03 | 2.54 | 2.46 | 2.49 | -0.01 | 0.06 | 0.04 | 0.975 | 1.281 | 135.03 | 29.6 |
| 10.5 | -0.75 | -0.72 | -0.55 | -0.03 | 0.01 | 0.00 | 2.48 | 2.43 | 2.39 | 0.01 | 0.05 | -0.02 | 0.962 | 1.263 | 134.45 | 29.3 |
| 10.6 | -0.73 | -0.72 | -0.48 | -0.08 | 0.00 | 0.03 | 2.43 | 2.39 | 2.42 | 0.00 | 0.07 | 0.00 | 0.963 | 1.253 | 134.60 | 29.0 |
| 10.7 | -0.77 | -0.73 | -0.48 | -0.06 | -0.05 | 0.02 | 2.42 | 2.35 | 2.46 | -0.09 | 0.04 | 0.01 | 0.958 | 1.257 | 136.28 | 29.3 |
| 10.8 | -0.82 | -0.74 | -0.55 | 0.02 | -0.03 | 0.03 | 2.36 | 2.29 | 2.50 | -0.06 | -0.01 | 0.02 | 0.944 | 1.262 | 138.14 | 29.8 |
| 10.9 | -0.85 | -0.75 | -0.66 | 0.00 | 0.00 | 0.02 | 2.29 | 2.23 | 2.47 | -0.02 | 0.00 | 0.04 | 0.921 | 1.265 | 139.76 | 30.4 |
| 11.0 | -0.88 | -0.74 | -0.75 | -0.02 | 0.00 | 0.01 | 2.21 | 2.15 | 2.37 | -0.03 | 0.02 | 0.03 | 0.891 | 1.258 | 140.27 | 30.9 |
| 11.1 | -0.90 | -0.70 | -0.74 | -0.03 | 0.00 | -0.02 | 2.10 | 2.10 | 2.21 | -0.06 | 0.03 | 0.04 | 0.864 | 1.236 | 139.02 | 30.9 |
| 11.2 | -0.85 | -0.68 | -0.66 | 0.01 | -0.02 | -0.03 | 2.00 | 2.07 | 2.19 | -0.11 | 0.03 | 0.01 | 0.860 | 1.211 | 137.49 | 30.2 |
| 11.5 | -0.77 | -0.71 | -0.81 | 0.03 | -0.01 | 0.03 | 1.83 | 2.04 | 1.93 | 0.00 | 0.02 | 0.01 | 0.810 | 1.192 | 138.94 | 31.1 |
| 12.0 | -0.64 | -0.70 | -0.64 | 0.03 | -0.01 | 0.01 | 1.69 | 1.71 | 1.77 | -0.04 | -0.03 | 0.01 | 0.770 | 1.119 | 136.10 | 29.8 |
| 12.5 | -0.62 | -0.62 | -0.66 | 0.02 | -0.04 | -0.02 | 1.50 | 1.54 | 1.63 | 0.00 | -0.01 | 0.01 | 0.724 | 1.076 | 136.36 | 29.9 |
| 13.0 | -0.63 | -0.62 | -0.64 | -0.01 | 0.00 | -0.01 | 1.38 | 1.42 | 1.36 | 0.01 | 0.02 | 0.02 | 0.668 | 1.037 | 136.61 | 30.7 |
| 13.5 | -0.58 | -0.63 | -0.50 | 0.01 | 0.01 | 0.00 | 1.19 | 1.23 | 1.14 | -0.01 | -0.01 | 0.00 | 0.612 | 0.970 | 132.76 | 30.8 |
| 14.0 | -0.56 | -0.57 | -0.46 | 0.01 | -0.01 | 0.00 | 1.02 | 1.00 | 1.05 | 0.00 | -0.02 | 0.00 | 0.558 | 0.918 | 130.19 | 31.7 |
| 14.5 | -0.48 | -0.44 | -0.37 | 0.01 | 0.00 | -0.01 | 0.81 | 0.81 | 0.89 | 0.01 | 0.00 | 0.00 | 0.505 | 0.826 | 121.45 | 31.6 |
| 15.0 | -0.34 | -0.31 | -0.28 | 0.02 | -0.01 | 0.00 | 0.66 | 0.69 | 0.78 | 0.01 | -0.01 | 0.01 | 0.483 | 0.736 | 111.90 | 29.7 |
| 15.5 | -0.19 | -0.18 | -0.19 | 0.00 | 0.01 | -0.02 | 0.59 | 0.63 | 0.72 | 0.03 | -0.01 | 0.00 | 0.492 | 0.655 | 102.93 | 26.0 |
| 16.0 | -0.09 | -0.07 | -0.14 | -0.01 | 0.01 | -0.01 | 0.55 | 0.58 | 0.61 | 0.01 | 0.00 | 0.00 | 0.494 | 0.584 | 94.69 | 23.2 |
| 16.5 | -0.01 | -0.02 | -0.03 | 0.00 | 0.01 | 0.01 | 0.50 | 0.53 | 0.55 | 0.01 | 0.01 | 0.00 | 0.503 | 0.525 | 87.77 | 20.6 |
| 17.0 | 0.07 | 0.03 | 0.03 | -0.01 | 0.01 | 0.01 | 0.48 | 0.47 | 0.51 | 0.01 | -0.01 | 0.00 | 0.514 | 0.471 | 81.08 | 18.2 |
| 17.5 | 0.11 | 0.12 | 0.09 | -0.02 | 0.00 | 0.00 | 0.44 | 0.44 | 0.47 | 0.00 | 0.00 | 0.00 | 0.534 | 0.421 | 74.61 | 15.6 |
| 18.0 | 0.17 | 0.18 | 0.13 | 0.00 | 0.00 | 0.00 | 0.41 | 0.42 | 0.44 | -0.01 | 0.00 | -0.01 | 0.553 | 0.384 | 70.06 | 13.6 |
| 18.5 | 0.23 | 0.23 | 0.20 | 0.00 | 0.00 | 0.00 | 0.39 | 0.40 | 0.39 | 0.00 | 0.00 | -0.01 | 0.579 | 0.339 | 63.49 | 11.2 |
| 19.0 | 0.29 | 0.29 | 0.29 | 0.01 | -0.01 | -0.01 | 0.36 | 0.39 | 0.38 | 0.01 | 0.00 | 0.00 | 0.617 | 0.305 | 58.80 | 8.9 |
| 19.5 | 0.35 | 0.34 | 0.29 | 0.02 | 0.00 | 0.01 | 0.33 | 0.34 | 0.41 | 0.02 | 0.00 | -0.01 | 0.639 | 0.284 | 56.17 | 7.7 |
| 20.0 | 0.39 | 0.38 | 0.40 | -0.01 | 0.00 | 0.00 | 0.36 | 0.36 | 0.37 | 0.02 | 0.00 | 0.00 | 0.683 | 0.269 | 54.45 | 5.9 |
| 20.5 | 0.45 | 0.46 | 0.36 | -0.03 | -0.01 | 0.00 | 0.37 | 0.37 | 0.36 | 0.02 | 0.00 | 0.01 | 0.701 | 0.261 | 54.19 | 5.4 |
| 21.0 | 0.48 | 0.50 | 0.50 | -0.06 | -0.01 | 0.00 | 0.48 | 0.51 | 0.41 | 0.00 | -0.01 | 0.00 | 0.765 | 0.303 | 64.55 | 4.7 |
| 21.5 | 0.38 | 0.34 | 0.31 | 0.01 | 0.02 | 0.00 | 0.47 | 0.51 | 0.55 | -0.05 | -0.02 | -0.01 | 0.690 | 0.367 | 79.89 | 7.7 |
| 22.0 | 0.29 | 0.22 | 0.33 | 0.06 | 0.01 | 0.00 | 0.51 | 0.56 | 0.42 | -0.04 | -0.01 | 0.01 | 0.651 | 0.380 | 84.83 | 9.3 |
| 22.5 | 0.24 | 0.17 | 0.23 | 0.01 | 0.00 | -0.01 | 0.30 | 0.31 | 0.39 | 0.01 | 0.02 | 0.00 | 0.552 | 0.302 | 68.90 | 11.8 |
| 23.0 | 0.28 | 0.28 | 0.31 | 0.01 | 0.00 | 0.00 | 0.24 | 0.21 | 0.26 | -0.01 | 0.02 | 0.00 | 0.575 | 0.204 | 47.57 | 8.9 |
| 23.5 | 0.33 | 0.33 | 0.33 | 0.02 | 0.00 | 0.00 | 0.18 | 0.18 | 0.19 | 0.01 | 0.00 | -0.01 | 0.594 | 0.154 | 36.72 | 7.4 |

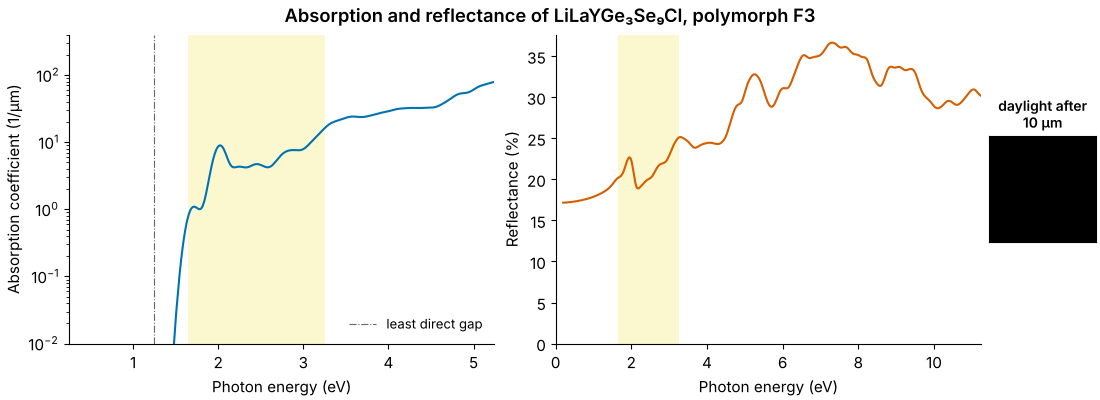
The absorption coefficient of the mean permittivity (left), and the reflectance face on as a mean over polarisations, smoothed by 0.05 eV (middle), moved up by 0.51 eV to HSE06's gap. Yellow marks the visible range. The square is the colour of daylight after 10 µm of the crystal, with no loss to reflection.

Daylight that has passed 10 µm of the crystal has the CIELAB coordinates L* 0, a* 0, b* 0, which is black. With no shift it has L* 0, a* 0, b* 0, which is black. Daylight and the eye are the CIE's standards, D65 and the observer of 1931.

These are the most prominent peaks of the mean ε₂ between bands below 11 eV, after smoothing by 0.1 eV. The shares are those of the transitions within 0.25 eV of each, by the shells on which they start and end.

| Energy (eV) | ε₂ | Largest shares |
| --- | --- | --- |
| 2.02 | 1.59 | Se p → Se p 34%, Se p → Ge s 27% and Se p → Se s 9% |
| 5.24 | 7.97 | Se p → Se p 17%, Se p → La f 15% and Se p → Y d 12% |
| 6.42 | 7.94 | Se p → Se p 16%, Se p → Y d 16% and Se p → La d 11% |

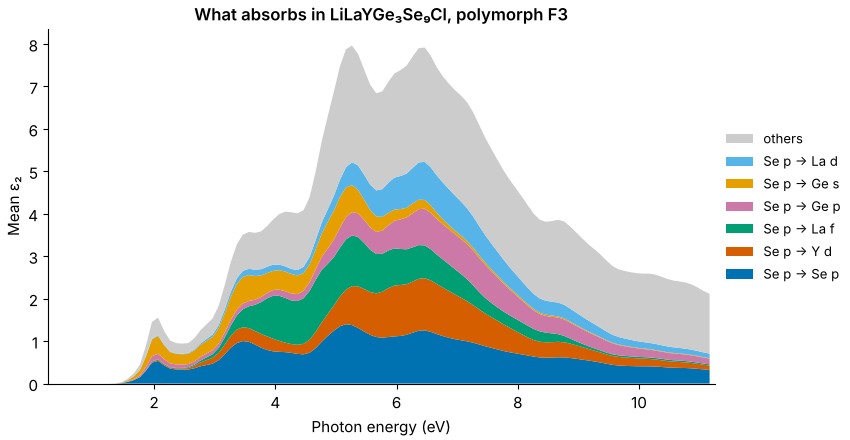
The mean ε₂, moved up by 0.51 eV to HSE06's gap, smoothed by 0.1 eV and split by the shells on which its transitions start and end. The shares are those at the coarser mesh's points, by the states' weights in the atoms' spheres.

#### Energy loss and films

A fast electron loses energy in proportion to −Im(1/ε), which peaks at a plasmon, where ε₁ passes through zero. A peak at which ε₁ stays far from zero comes from transitions between bands, and the main plasmon can lie above the range shown. Local fields, which are left out, move such peaks, and transitions above 30 eV count here only by their static part.

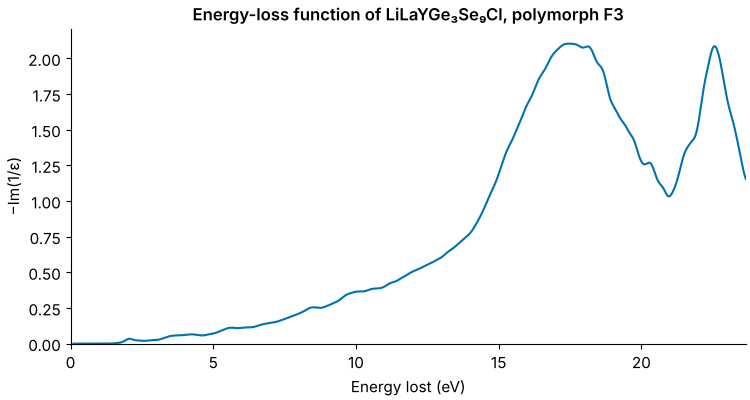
The loss function of the mean permittivity, as fast electrons would see it at small angles, moved up by 0.51 eV to HSE06's gap, smoothed by 0.1 eV.

| Peak (eV) | −Im(1/ε) | ε₁ there | ε₂ there |
| --- | --- | --- | --- |
| 17.44 | 2.10 | 0.10 | 0.45 |
| 22.56 | 2.09 | 0.22 | 0.31 |

A free-standing film of thickness d passes the share |(1 − r²) e^(iδ) / (1 − r² e^(2iδ))|² of the light, with r = (√ε − 1)/(√ε + 1) and δ = 2π √ε d/λ. The table gives it in %, for the mean permittivity.

| Wavelength (nm) | 50 nm | 200 nm | 1000 nm |
| --- | --- | --- | --- |
| 193 | 0.2 | 0.0 | 0.0 |
| 248 | 2.7 | 0.0 | 0.0 |
| 355 | 20.6 | 0.6 | 0.0 |
| 405 | 35.3 | 9.9 | 0.0 |
| 486 | 38.6 | 28.9 | 0.9 |
| 589 | 39.4 | 20.0 | 0.2 |
| 656 | 37.2 | 32.4 | 3.6 |
| 1064 | 67.1 | 95.8 | 56.1 |
| 1550 | 81.0 | 53.5 | 81.6 |
| 2500 | 91.7 | 52.9 | 96.5 |

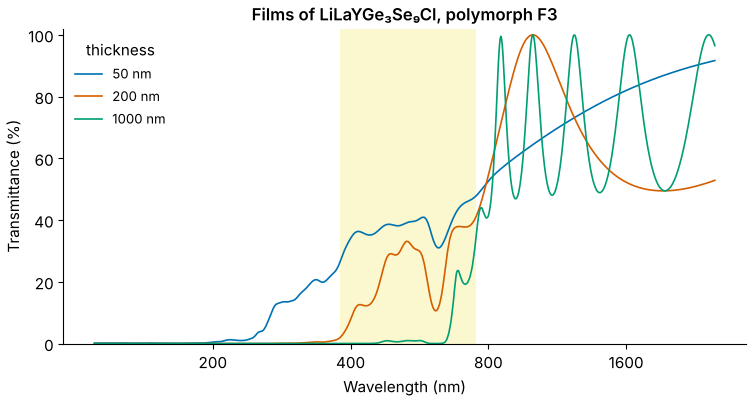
The transmittance of free-standing films of fine grains, with their interference fringes, moved up by 0.51 eV to HSE06's gap. Yellow marks the visible range.

#### Refractive index

Under the gap the principal indices are the roots of the tensor's eigenvalues, and the birefringence is the greatest less the least. The lattice's part, which lowers the index in the infrared, is left out.

| Wavelength (nm) | Least | Middle | Greatest | Mean | Birefringence |
| --- | --- | --- | --- | --- | --- |
| 1550 | 2.402 | 2.446 | 2.486 | 2.445 | 0.084 |
| 2500 | 2.385 | 2.426 | 2.462 | 2.424 | 0.077 |
| 5000 | 2.377 | 2.417 | 2.451 | 2.415 | 0.074 |

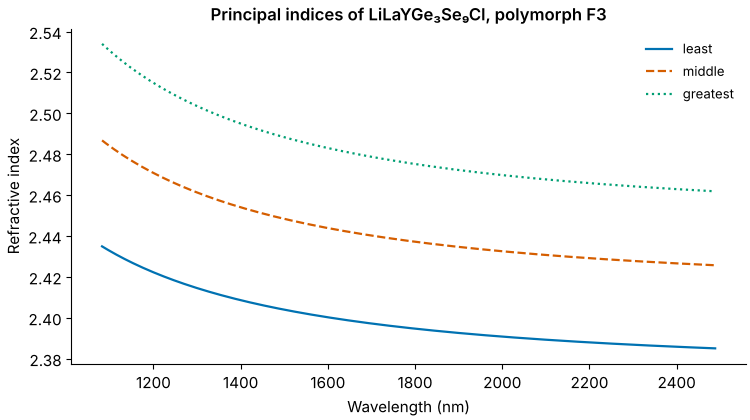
The three principal refractive indices where the crystal doesn't absorb by direct transitions, moved up by 0.51 eV to HSE06's gap. The lattice's part is left out.

Up to 0.93 eV the mean permittivity fits Sellmeier's form n² = 4.0244 + 1.7955 λ²/(λ² − 0.19326), with λ in µm, and misses by 4.4e-05 as a root mean square. From it come the group index, n − λ dn/dλ, and the dispersion of the group velocity, λ³/(2πc²) d²n/dλ². The lattice's part, which turns the dispersion negative in the infrared, is left out.

| Wavelength (nm) | Index | Group index | Dispersion (fs²/mm) |
| --- | --- | --- | --- |
| 1550 | 2.445 | 2.515 | 637 |
| 2500 | 2.424 | 2.449 | 337 |

#### Excitons

The gap is indirect, so this is the exciton between the two band edges, and not the one that light makes directly. The band structure's run gave the edges' curvatures along x, y and z, as inverse masses in units of the free electron's: 0.021, 0.152, 2.908 for holes and 1.711, 2.982, 7.496 for electrons. Their means are 1.027 and 4.063, so the reduced mass is μ = 1/(1.027 + 4.063) = 0.196. With the electronic permittivity ε = 5.82, the hydrogen model binds an exciton by 13.606 eV × μ/ε² = 79 meV, at a radius of 0.529 Å × ε/μ = 15.7 Å. The model leaves out the masses' anisotropy, and the lattice's own screening, which would lower the binding. kT at 300 K is 25.9 meV.

#### As a solar absorber

A film of thickness d with a mirror behind it absorbs the share 1 − exp(−2αd) of each energy in the standard spectrum AM1.5G (ASTM G173, 1000 W/m²), which gives its short-circuit current J. Its dark current is taken as the emission of a perfect absorber with its gap of 1.2366 eV, without spin–orbit coupling, at 300 K: J₀ = 2πq (kT)³ (x² + 2x + 2) exp(−x)/(h³c²) = 1.10e-15 mA/cm², with q the electron's charge and x the gap over kT. So a weak edge lowers the current, and isn't allowed to raise the open-circuit voltage, V = kT ln(J/J₀ + 1)/q. The efficiency is the greatest power on the diode's curve, J × V × the fill factor, over the sunlight's. All the sunlight above the gap would give 38.2 mA/cm² and 33.1%, which is Shockley and Queisser's limit. Defects, reflection and transport are left out.

| Thickness (nm) | J (mA/cm²) | Share of the light above the gap (%) | V (V) | Fill factor | Efficiency (%) |
| --- | --- | --- | --- | --- | --- |
| 50 | 8.81 | 23 | 0.947 | 0.877 | 7.3 |
| 100 | 13.55 | 35 | 0.958 | 0.878 | 11.4 |
| 200 | 18.35 | 48 | 0.966 | 0.879 | 15.6 |
| 500 | 22.91 | 60 | 0.971 | 0.880 | 19.6 |
| 1000 | 25.20 | 66 | 0.974 | 0.880 | 21.6 |
| 2000 | 26.75 | 70 | 0.975 | 0.880 | 22.9 |
| 5000 | 27.98 | 73 | 0.977 | 0.880 | 24.0 |

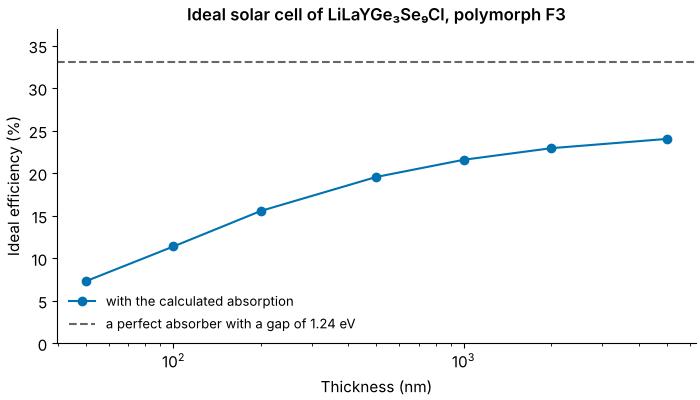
An ideal solar cell's efficiency against the film's thickness, with two passes of the light and a perfect absorber's dark current.

#### Error bars

Each value was found again from the coarser mesh's spectrum, and with the gap raised by its own error bar. Its error bar is the root of the sum of the two changes' squares. That covers the sampling of the Brillouin zone alone. The last column has each value with r²SCAN+rVV10's own gap, and so shows how much it hangs on the functional. Neither covers excitons, local fields or the lattice's motion.

|  | Finer mesh | Coarser mesh | Gap raised by its error bar | ± | With no shift |
| --- | --- | --- | --- | --- | --- |
| Mean electronic permittivity after the shift | 5.820 | 7.494 | 5.812 | 1.674 | 6.368 |
| Least principal permittivity | 5.640 | 6.143 | 5.633 | 0.503 | 6.132 |
| Greatest principal permittivity | 5.993 | 8.732 | 5.985 | 2.738 | 6.594 |
| Mean index at 1550 nm | 2.4445 | 2.8837 | 2.4427 | 0.4392 | – |
| Birefringence at 1550 nm without local fields | 0.0835 | 0.6811 | 0.0832 | 0.5975 | – |
| Energy at which absorption first reaches 1 per µm (eV) | 1.678 | 1.246 | 1.685 | 0.432 | 1.328 |
| Absorption 0.5 eV above the least direct gap (1/µm) | 1.06 | 20.81 | 1.06 | 19.76 | 0.73 |
| Absorption 1 eV above the least direct gap (1/µm) | 4.32 | 5.08 | 4.34 | 0.75 | 3.27 |
| Ideal solar efficiency of a 500 nm film (%) | 19.57 | 32.58 | 19.53 | 13.01 | 15.62 |
| Ideal solar efficiency of a 2 µm film (%) | 22.95 | 32.73 | 22.90 | 9.79 | 18.11 |
| Solar limit of a perfect absorber with the same gap (%) | 33.13 | 33.13 | 33.07 | 0.06 | 24.35 |
| Reflectance at 589 nm (%) | 19.06 | 12.90 | 19.35 | 6.16 | 21.46 |

The error bar of HSE06's gaps is the 0.0082 eV between its two meshes, and covers the mesh alone.

#### Limits

The shift rests on HSE06. Another hybrid can give another gap, which the error bars don't cover.

Local fields differ between the axes, so they can change the birefringence by far more than its error bar here. A self-consistent response to a field includes them, and this spectrum doesn't.

Gaussians at a few k-points give the absorption just above the edge as separate bumps, and what they spill under the least direct gap is cut from ε₂ but kept in ε₁. So the onset and any thin film's efficiency are rough.



Further known sources of error: the limited number of empty bands.

## Carrier masses of LiLaYGe3Se9Cl (F3)

The bands are VASP's, in r²SCAN, with a Hubbard U where the polymorph has one.

The values are those of one ordering, F3-1, which stands for 93% of the polymorph at 300 K. The other orderings are left out, and so is the scattering by disorder.

### The bands

The cell, in Å, is the one relaxed in r²SCAN+rVV10, with 64 atoms. Tensors below are in its Cartesian frame, directions in square brackets are the nearest short multiples of its vectors, within 8°, and k-points are fractions of its reciprocal vectors.

```
   12.1187    -0.0250    -0.0004
   -5.6710    10.7278    -0.0009
   -0.0523    -0.0709    15.3301
```

The density was found in r²SCAN without spin–orbit coupling, in VASP, with plane waves to 500 eV on a 3×3×2 mesh. rVV10, which serves the forces, is left out.

VASP printed these iterations, with the energy, its change and the residuals:

```
       N       E                     dE             d eps       ncg     rms          rms(c)
DAV:   1    -0.992088977233E+03   -0.99209E+03   -0.14042E+01 10005   0.158E+01    0.407E+00
DAV:   2    -0.991939373318E+03    0.14960E+00   -0.14585E+00 12420   0.816E+00    0.364E+00
DAV:   3    -0.991914230975E+03    0.25142E-01   -0.23980E-01 11160   0.187E+00    0.247E+00
DAV:   4    -0.991904866546E+03    0.93644E-02   -0.97731E-02 12150   0.137E+00    0.120E+00
DAV:   5    -0.991907726792E+03   -0.28602E-02   -0.21361E-02 11235   0.609E-01    0.516E-01
DAV:   6    -0.991908233311E+03   -0.50652E-03   -0.48970E-03 12135   0.352E-01    0.379E-01
DAV:   7    -0.991908309035E+03   -0.75724E-04   -0.60319E-04  6555   0.105E-01    0.344E-01
DAV:   8    -0.991908703159E+03   -0.39412E-03   -0.22184E-04  5235   0.155E-01    0.430E-02
DAV:   9    -0.991908866065E+03   -0.16291E-03   -0.69326E-04  6615   0.127E-01    0.440E-02
DAV:  10    -0.991908920753E+03   -0.54687E-04   -0.80973E-05  4950   0.104E-01    0.293E-02
DAV:  11    -0.991909261899E+03   -0.34115E-03   -0.26576E-04  5715   0.984E-02    0.244E-02
DAV:  12    -0.991909283176E+03   -0.21277E-04   -0.74426E-05  4950   0.114E-01    0.209E-02
DAV:  13    -0.991909362287E+03   -0.79110E-04   -0.94472E-05  5130   0.633E-02    0.124E-02
DAV:  14    -0.991909391829E+03   -0.29542E-04   -0.52145E-05  4950   0.875E-02    0.873E-03
DAV:  15    -0.991909401385E+03   -0.95566E-05   -0.45774E-05  4950   0.547E-02
   1 F= -.99190940E+03 E0= -.99190940E+03  d E =-.499827E-22
```

Transport needs the bands' slopes within a few kT of each edge, which a uniform mesh smooths over where a valley is narrow. So the levels were found on a 4×4×4 mesh, and its spacing was then halved at some of the places where a band bends sharply near an edge, the sharpest first. That gave 166 distinct k-points, 36 of them on the uniform mesh. 27 valence and 6 conduction bands come within 1.2 eV of the edges, and BoltzTraP2 fitted each by a Fourier series that reaches 226 Å in real space. The density, the levels and the fit took 19948 s on 60 CPUs (AMD EPYC).

These are the levels in eV that VASP returned at the 160 k-points that come nearest to either edge, with the nearest first. V1 is the highest valence level and C1 the lowest conduction level.

| k | V3 | V2 | V1 | C1 | C2 | C3 |
| --- | --- | --- | --- | --- | --- | --- |
| (0.5, 0, 0) | 0.7409 | 0.8417 | 1.0402 | 2.1691 | 2.3245 | 2.4572 |
| (0, 0, 0) | 0.7906 | 0.8650 | 1.0308 | 1.7768 | 2.4578 | 2.4914 |
| (0.375, 0, 0) | 0.7520 | 0.8453 | 1.0391 | 2.0899 | 2.3715 | 2.4785 |
| (0.375, 0.125, 0) | 0.7421 | 0.8512 | 1.0391 | 2.1690 | 2.3243 | 2.4487 |
| (0.25, 0.125, 0) | 0.7463 | 0.8619 | 1.0389 | 2.0732 | 2.4055 | 2.4537 |
| (0.125, 0.25, 0) | 0.7469 | 0.8757 | 1.0380 | 2.0777 | 2.4007 | 2.4361 |
| (0, 0.5, 0) | 0.7456 | 0.8830 | 1.0374 | 2.1932 | 2.2937 | 2.4132 |
| (0.25, 0.25, 0) | 0.7438 | 0.8683 | 1.0374 | 2.1727 | 2.3195 | 2.4304 |
| (0.5, 0.125, 0) | 0.7587 | 0.8413 | 1.0372 | 2.1208 | 2.3242 | 2.4852 |
| (0.125, 0.375, 0) | 0.7452 | 0.8796 | 1.0370 | 2.1843 | 2.3048 | 2.4170 |
| (0, 0.375, 0) | 0.7504 | 0.8808 | 1.0367 | 2.1050 | 2.3427 | 2.4494 |
| (0.125, 0.125, 0) | 0.7643 | 0.8682 | 1.0363 | 1.9431 | 2.4417 | 2.5139 |
| (0.25, 0, 0) | 0.7698 | 0.8536 | 1.0361 | 1.9543 | 2.4210 | 2.5309 |
| (0, 0.25, 0) | 0.7647 | 0.8751 | 1.0348 | 1.9641 | 2.3989 | 2.5198 |
| (0.125, 0.5, 0) | 0.7544 | 0.8786 | 1.0345 | 2.1490 | 2.2788 | 2.4602 |
| (0.375, 0.25, 0) | 0.7593 | 0.8543 | 1.0341 | 2.1604 | 2.2692 | 2.4798 |
| (0.062, −0.062, 0) | 0.7910 | 0.8641 | 1.0304 | 1.7832 | 2.4497 | 2.4902 |
| (0.375, −0.125, 0) | 0.7779 | 0.8403 | 1.0337 | 1.9917 | 2.3615 | 2.5456 |
| (0.25, 0.375, 0) | 0.7575 | 0.8696 | 1.0328 | 2.1911 | 2.2309 | 2.4701 |
| (0.125, 0, 0) | 0.7848 | 0.8616 | 1.0325 | 1.8305 | 2.4503 | 2.5346 |
| (0, 0.125, 0) | 0.7822 | 0.8683 | 1.0321 | 1.8341 | 2.4435 | 2.5364 |
| (0.125, −0.375, 0) | 0.7686 | 0.8738 | 1.0314 | 2.0114 | 2.3243 | 2.5309 |
| (0.062, 0, 0) | 0.7891 | 0.8641 | 1.0312 | 1.7910 | 2.4567 | 2.5021 |
| (0, 0.062, 0) | 0.7884 | 0.8659 | 1.0311 | 1.7921 | 2.4551 | 2.5023 |
| (0.125, −0.062, 0) | 0.7907 | 0.8606 | 1.0305 | 1.8022 | 2.4416 | 2.5009 |
| (0.062, −0.125, 0) | 0.7885 | 0.8658 | 1.0303 | 1.8052 | 2.4367 | 2.5018 |
| (0.25, −0.125, 0) | 0.7903 | 0.8497 | 1.0301 | 1.8677 | 2.3968 | 2.5341 |
| (0.5, 0.25, 0) | 0.7797 | 0.8418 | 1.0298 | 2.0433 | 2.2876 | 2.5499 |
| (0.125, −0.125, 0) | 0.7920 | 0.8616 | 1.0292 | 1.8015 | 2.4260 | 2.4886 |
| (0.188, −0.125, 0) | 0.7926 | 0.8559 | 1.0292 | 1.8238 | 2.4126 | 2.4999 |
| (0.125, −0.25, 0) | 0.7836 | 0.8673 | 1.0290 | 1.8781 | 2.3788 | 2.5386 |
| (0.125, −0.188, 0) | 0.7892 | 0.8641 | 1.0287 | 1.8287 | 2.4047 | 2.5015 |
| (0.25, 0.5, 0) | 0.7730 | 0.8666 | 1.0277 | 2.0679 | 2.2507 | 2.5398 |
| (0.188, −0.188, 0) | 0.7932 | 0.8581 | 1.0274 | 1.8292 | 2.3902 | 2.4880 |
| (0.375, 0.375, 0) | 0.7767 | 0.8545 | 1.0269 | 2.0871 | 2.2298 | 2.5468 |
| (0.375, −0.25, 0) | 0.7929 | 0.8422 | 1.0259 | 1.9295 | 2.3141 | 2.5363 |
| (0.25, −0.25, 0) | 0.7941 | 0.8544 | 1.0251 | 1.8631 | 2.3472 | 2.4881 |
| (0.25, −0.375, 0) | 0.7863 | 0.8612 | 1.0245 | 1.9443 | 2.2919 | 2.5407 |
| (0.5, 0.375, 0) | 0.7906 | 0.8451 | 1.0221 | 1.9906 | 2.2369 | 2.5397 |
| (0, 0.062, −0.062) | 0.7854 | 0.8618 | 1.0219 | 1.8107 | 2.4643 | 2.5098 |
| (0.062, 0, −0.062) | 0.7863 | 0.8603 | 1.0218 | 1.8097 | 2.4658 | 2.5084 |
| (0.062, −0.125, 0.062) | 0.7854 | 0.8614 | 1.0215 | 1.8234 | 2.4473 | 2.5087 |
| (0.375, 0.5, 0) | 0.7883 | 0.8530 | 1.0214 | 2.0004 | 2.2241 | 2.5414 |
| (0.125, −0.062, −0.062) | 0.7879 | 0.8569 | 1.0214 | 1.8205 | 2.4519 | 2.5051 |
| (0, 0, 0.062) | 0.7866 | 0.8608 | 1.0211 | 1.7959 | 2.4649 | 2.5000 |
| (0.062, −0.062, 0.062) | 0.7870 | 0.8596 | 1.0210 | 1.8020 | 2.4579 | 2.4988 |
| (0.062, −0.062, −0.062) | 0.7871 | 0.8601 | 1.0208 | 1.8021 | 2.4583 | 2.4963 |
| (0.375, −0.375, 0) | 0.7940 | 0.8490 | 1.0207 | 1.9352 | 2.2588 | 2.4893 |
| (0.125, −0.188, 0.062) | 0.7862 | 0.8594 | 1.0206 | 1.8462 | 2.4167 | 2.5076 |
| (0.125, −0.125, 0.062) | 0.7881 | 0.8569 | 1.0205 | 1.8197 | 2.4365 | 2.4957 |
| (0.188, −0.125, −0.062) | 0.7898 | 0.8524 | 1.0205 | 1.8416 | 2.4237 | 2.5029 |
| (0.125, −0.125, −0.062) | 0.7883 | 0.8577 | 1.0201 | 1.8199 | 2.4362 | 2.4925 |
| (0.188, −0.188, 0.062) | 0.7896 | 0.8532 | 1.0194 | 1.8466 | 2.4022 | 2.4941 |
| (0.188, −0.188, −0.062) | 0.7897 | 0.8542 | 1.0190 | 1.8469 | 2.4011 | 2.4910 |
| (0.5, 0.5, 0) | 0.7931 | 0.8474 | 1.0188 | 1.9741 | 2.2132 | 2.4900 |
| (0.5, 0, 0.125) | 0.7431 | 0.8288 | 1.0115 | 2.2245 | 2.3737 | 2.4975 |
| (0.375, 0.125, 0.125) | 0.7438 | 0.8357 | 1.0112 | 2.2240 | 2.3742 | 2.4882 |
| (0.375, 0.125, −0.125) | 0.7431 | 0.8397 | 1.0108 | 2.2245 | 2.3736 | 2.4891 |
| (0.25, 0.25, 0.125) | 0.7449 | 0.8512 | 1.0103 | 2.2276 | 2.3704 | 2.4686 |
| (0.375, 0, 0.125) | 0.7505 | 0.8308 | 1.0102 | 2.1452 | 2.4199 | 2.5215 |
| (0, 0.5, 0.125) | 0.7464 | 0.8680 | 1.0101 | 2.2480 | 2.3439 | 2.4524 |
| (0.25, 0.125, 0.125) | 0.7470 | 0.8453 | 1.0101 | 2.1293 | 2.4527 | 2.4972 |
| (0.125, 0.375, 0.125) | 0.7460 | 0.8629 | 1.0100 | 2.2392 | 2.3557 | 2.4551 |
| (0.25, 0.25, −0.125) | 0.7445 | 0.8563 | 1.0100 | 2.2279 | 2.3693 | 2.4706 |
| (0.125, 0.375, −0.125) | 0.7459 | 0.8663 | 1.0099 | 2.2391 | 2.3548 | 2.4569 |
| (0.375, 0, −0.125) | 0.7505 | 0.8336 | 1.0096 | 2.1462 | 2.4203 | 2.5209 |
| (0.125, 0.25, 0.125) | 0.7472 | 0.8587 | 1.0095 | 2.1338 | 2.4468 | 2.4798 |
| (0.25, 0.125, −0.125) | 0.7465 | 0.8501 | 1.0095 | 2.1305 | 2.4524 | 2.4984 |
| (0.125, 0.25, −0.125) | 0.7474 | 0.8625 | 1.0093 | 2.1347 | 2.4478 | 2.4808 |
| (0.5, 0.125, −0.125) | 0.7547 | 0.8289 | 1.0093 | 2.1749 | 2.3741 | 2.5269 |
| (0.5, 0.125, 0.125) | 0.7559 | 0.8274 | 1.0090 | 2.1756 | 2.3747 | 2.5256 |
| (0, 0.375, −0.125) | 0.7505 | 0.8660 | 1.0089 | 2.1607 | 2.3925 | 2.4915 |
| (0, 0.375, 0.125) | 0.7496 | 0.8651 | 1.0087 | 2.1602 | 2.3892 | 2.4924 |
| (0.125, 0.5, 0.125) | 0.7538 | 0.8622 | 1.0078 | 2.2026 | 2.3310 | 2.5003 |
| (0.125, 0.5, −0.125) | 0.7528 | 0.8647 | 1.0076 | 2.2024 | 2.3273 | 2.5019 |
| (0.375, 0.25, 0.125) | 0.7569 | 0.8379 | 1.0076 | 2.2132 | 2.3219 | 2.5192 |
| (0.375, 0.25, −0.125) | 0.7557 | 0.8423 | 1.0076 | 2.2125 | 2.3207 | 2.5206 |
| (0.25, 0.375, 0.125) | 0.7559 | 0.8523 | 1.0069 | 2.2410 | 2.2866 | 2.5093 |
| (0.25, 0.375, −0.125) | 0.7550 | 0.8570 | 1.0068 | 2.2414 | 2.2833 | 2.5109 |
| (0.25, 0, 0.125) | 0.7635 | 0.8378 | 1.0053 | 2.0142 | 2.4665 | 2.5760 |
| (0.125, 0.125, 0.125) | 0.7596 | 0.8514 | 1.0050 | 2.0039 | 2.4852 | 2.5593 |
| (0, 0.25, −0.125) | 0.7614 | 0.8599 | 1.0049 | 2.0245 | 2.4462 | 2.5670 |
| (0.125, 0.125, −0.125) | 0.7609 | 0.8547 | 1.0049 | 2.0049 | 2.4857 | 2.5640 |
| (0.375, −0.125, 0.125) | 0.7696 | 0.8262 | 1.0048 | 2.0494 | 2.4095 | 2.5884 |
| (0.25, 0, −0.125) | 0.7656 | 0.8414 | 1.0047 | 2.0152 | 2.4670 | 2.5779 |
| (0, 0.25, 0.125) | 0.7598 | 0.8588 | 1.0045 | 2.0238 | 2.4432 | 2.5626 |
| (0.375, −0.125, −0.125) | 0.7723 | 0.8275 | 1.0043 | 2.0503 | 2.4097 | 2.5897 |
| (0.125, −0.375, 0.125) | 0.7650 | 0.8573 | 1.0039 | 2.0690 | 2.3744 | 2.5755 |
| (0.125, −0.375, −0.125) | 0.7633 | 0.8588 | 1.0032 | 2.0687 | 2.3701 | 2.5715 |
| (0.5, 0.25, −0.125) | 0.7716 | 0.8282 | 1.0032 | 2.0982 | 2.3369 | 2.5903 |
| (0.5, 0.25, 0.125) | 0.7739 | 0.8264 | 1.0031 | 2.0993 | 2.3372 | 2.5930 |
| (0.25, 0.5, 0.125) | 0.7689 | 0.8490 | 1.0022 | 2.1227 | 2.3021 | 2.5831 |
| (0.375, 0.375, 0.125) | 0.7718 | 0.8370 | 1.0018 | 2.1412 | 2.2810 | 2.5897 |
| (0.25, 0.5, −0.125) | 0.7673 | 0.8525 | 1.0017 | 2.1225 | 2.2984 | 2.5791 |
| (0.375, 0.375, −0.125) | 0.7701 | 0.8408 | 1.0016 | 2.1403 | 2.2795 | 2.5859 |
| (0.125, −0.25, 0.125) | 0.7751 | 0.8501 | 0.9990 | 1.9430 | 2.4267 | 2.5582 |
| (0.25, −0.125, 0.125) | 0.7779 | 0.8334 | 0.9988 | 1.9329 | 2.4424 | 2.5532 |
| (0.25, −0.125, −0.125) | 0.7813 | 0.8360 | 0.9985 | 1.9335 | 2.4423 | 2.5477 |
| (0, 0.125, −0.125) | 0.7737 | 0.8526 | 0.9984 | 1.9029 | 2.4857 | 2.5603 |
| (0.375, −0.25, 0.125) | 0.7818 | 0.8253 | 0.9984 | 1.9902 | 2.3626 | 2.5522 |
| (0.25, −0.375, 0.125) | 0.7784 | 0.8427 | 0.9982 | 2.0046 | 2.3417 | 2.5587 |
| (0.375, −0.25, −0.125) | 0.7835 | 0.8269 | 0.9982 | 1.9910 | 2.3613 | 2.5495 |
| (0.125, −0.25, −0.125) | 0.7729 | 0.8513 | 0.9981 | 1.9431 | 2.4230 | 2.5497 |
| (0.125, 0, −0.125) | 0.7765 | 0.8473 | 0.9980 | 1.8996 | 2.4911 | 2.5554 |
| (0.125, 0, 0.125) | 0.7727 | 0.8450 | 0.9979 | 1.8992 | 2.4895 | 2.5578 |
| (0, 0.125, 0.125) | 0.7707 | 0.8519 | 0.9977 | 1.9027 | 2.4841 | 2.5528 |
| (0.25, −0.375, −0.125) | 0.7767 | 0.8450 | 0.9972 | 2.0049 | 2.3376 | 2.5517 |
| (0.5, 0.375, 0.125) | 0.7823 | 0.8268 | 0.9970 | 2.0493 | 2.2851 | 2.5546 |
| (0.375, 0.5, 0.125) | 0.7807 | 0.8337 | 0.9969 | 2.0584 | 2.2736 | 2.5581 |
| (0.5, 0.375, −0.125) | 0.7811 | 0.8278 | 0.9969 | 2.0482 | 2.2855 | 2.5536 |
| (0.25, −0.25, 0.125) | 0.7819 | 0.8357 | 0.9963 | 1.9287 | 2.3950 | 2.5078 |
| (0.375, 0.5, −0.125) | 0.7795 | 0.8362 | 0.9962 | 2.0583 | 2.2713 | 2.5538 |
| (0.25, −0.25, −0.125) | 0.7814 | 0.8380 | 0.9956 | 1.9293 | 2.3921 | 2.5033 |
| (0.375, −0.375, 0.125) | 0.7839 | 0.8288 | 0.9954 | 1.9961 | 2.3078 | 2.5078 |
| (0.125, −0.125, 0.125) | 0.7777 | 0.8443 | 0.9952 | 1.8728 | 2.4643 | 2.5160 |
| (0.375, −0.375, −0.125) | 0.7834 | 0.8305 | 0.9949 | 1.9969 | 2.3052 | 2.5054 |
| (0.125, −0.125, −0.125) | 0.7778 | 0.8459 | 0.9947 | 1.8730 | 2.4637 | 2.5102 |
| (0.5, 0.5, 0.125) | 0.7836 | 0.8271 | 0.9944 | 2.0338 | 2.2609 | 2.5074 |
| (0, 0, 0.125) | 0.7757 | 0.8487 | 0.9937 | 1.8509 | 2.4816 | 2.5294 |
| (0, 0.5, 0.25) | 0.7493 | 0.8294 | 0.9378 | 2.3972 | 2.4865 | 2.5583 |
| (0.25, 0.25, 0.25) | 0.7487 | 0.8126 | 0.9368 | 2.3797 | 2.5116 | 2.5740 |
| (0.25, 0.25, −0.25) | 0.7484 | 0.8211 | 0.9364 | 2.3808 | 2.5082 | 2.5785 |
| (0.5, 0, 0.25) | 0.7486 | 0.7959 | 0.9333 | 2.3785 | 2.5103 | 2.6072 |
| (0.25, 0.5, 0.25) | 0.7614 | 0.8089 | 0.9328 | 2.2757 | 2.4393 | 2.6892 |
| (0.25, 0.5, −0.25) | 0.7586 | 0.8143 | 0.9327 | 2.2743 | 2.4321 | 2.6735 |
| (0.5, 0.25, 0.25) | 0.7629 | 0.7916 | 0.9307 | 2.2546 | 2.4736 | 2.6907 |
| (0.5, 0.25, −0.25) | 0.7617 | 0.7930 | 0.9306 | 2.2525 | 2.4722 | 2.6798 |
| (0.5, 0.5, 0.25) | 0.7609 | 0.7824 | 0.9287 | 2.1988 | 2.3931 | 2.5592 |
| (0, 0.25, 0.25) | 0.7511 | 0.8183 | 0.9259 | 2.1891 | 2.5636 | 2.6722 |
| (0, 0.25, −0.25) | 0.7549 | 0.8199 | 0.9258 | 2.1916 | 2.5693 | 2.6867 |
| (0.25, 0, 0.25) | 0.7547 | 0.8012 | 0.9227 | 2.1805 | 2.5869 | 2.6889 |
| (0.25, 0, −0.25) | 0.7575 | 0.8068 | 0.9218 | 2.1834 | 2.5890 | 2.6948 |
| (0.25, −0.25, −0.25) | 0.7511 | 0.7992 | 0.9204 | 2.1094 | 2.5068 | 2.5646 |
| (0.25, −0.25, 0.25) | 0.7541 | 0.7947 | 0.9197 | 2.1091 | 2.5133 | 2.5693 |
| (0, 0, 0.25) | 0.7433 | 0.8081 | 0.9024 | 2.0482 | 2.5301 | 2.6504 |
| (0.125, 0.375, 0.375) | 0.7484 | 0.7794 | 0.8448 | 2.5966 | 2.6957 | 2.7087 |
| (0.25, 0.375, 0.375) | 0.7516 | 0.7735 | 0.8442 | 2.5775 | 2.6434 | 2.7623 |
| (0.125, 0.375, −0.375) | 0.7480 | 0.7871 | 0.8439 | 2.5975 | 2.6884 | 2.7178 |
| (0.25, 0.25, 0.375) | 0.7506 | 0.7701 | 0.8391 | 2.5932 | 2.7013 | 2.7268 |
| (0.375, 0.25, 0.375) | 0.7490 | 0.7678 | 0.8378 | 2.5664 | 2.6698 | 2.7666 |
| (0.25, 0.25, −0.375) | 0.7495 | 0.7808 | 0.8377 | 2.5959 | 2.6975 | 2.7307 |
| (0.125, 0.25, −0.375) | 0.7497 | 0.7796 | 0.8336 | 2.5170 | 2.7219 | 2.7870 |
| (0.375, 0.125, 0.375) | 0.7500 | 0.7633 | 0.8305 | 2.5950 | 2.7029 | 2.7457 |
| (0.375, 0.125, −0.375) | 0.7479 | 0.7715 | 0.8293 | 2.5978 | 2.7022 | 2.7456 |
| (0.5, 0.125, 0.375) | 0.7481 | 0.7633 | 0.8278 | 2.5461 | 2.7086 | 2.7748 |
| (0.25, 0.125, −0.375) | 0.7492 | 0.7736 | 0.8256 | 2.5151 | 2.7367 | 2.7935 |
| (0.5, 0, 0.375) | 0.7472 | 0.7642 | 0.8255 | 2.5983 | 2.7028 | 2.7531 |
| (0.375, 0, −0.375) | 0.7485 | 0.7657 | 0.8222 | 2.5268 | 2.7334 | 2.7864 |
| (0.5, 0.5, 0.5) | 0.6997 | 0.7292 | 0.7981 | 2.6364 | 2.6775 | 2.7398 |
| (0, 0.5, 0.5) | 0.7075 | 0.7734 | 0.7967 | 2.7550 | 2.7952 | 2.8421 |
| (0.25, 0.5, 0.5) | 0.7125 | 0.7493 | 0.7966 | 2.6877 | 2.7183 | 2.7921 |
| (0.125, 0.375, 0.5) | 0.7114 | 0.7667 | 0.7942 | 2.7561 | 2.8051 | 2.8462 |
| (0.25, 0.375, 0.5) | 0.7179 | 0.7578 | 0.7941 | 2.7308 | 2.7889 | 2.8286 |
| (0.25, 0.25, 0.5) | 0.7177 | 0.7535 | 0.7853 | 2.7717 | 2.8122 | 2.8537 |
| (0.25, −0.25, 0.5) | 0.6715 | 0.7317 | 0.7850 | 2.6315 | 2.6592 | 2.6861 |
| (0.375, 0.25, 0.5) | 0.7224 | 0.7445 | 0.7848 | 2.7393 | 2.7990 | 2.8306 |
| (0.5, 0.25, 0.5) | 0.7134 | 0.7354 | 0.7843 | 2.6824 | 2.7263 | 2.7702 |
| (0.125, 0.25, 0.5) | 0.7074 | 0.7570 | 0.7836 | 2.7231 | 2.7635 | 2.8404 |
| (0, 0.25, 0.5) | 0.6938 | 0.7518 | 0.7809 | 2.6712 | 2.6935 | 2.8109 |
| (0.5, 0.125, 0.5) | 0.7177 | 0.7374 | 0.7746 | 2.7461 | 2.7926 | 2.8290 |

BoltzTraP2 returned 1.0402 eV for the valence band's top and 1.7768 eV for the conduction band's bottom. Their difference is a gap of 0.737 eV, against 0.717 eV in the run that relaxed the cell, which had rVV10 and other settings. A semilocal gap is too narrow, and a hybrid functional widens it by mixing in exact exchange. In separate runs in our DFT code, the dielectric-dependent hybrid of r²SCAN made this state's gap 0.948 eV wider than r²SCAN did, so for transport the two sides were moved that much further apart. That matters only for carriers that heat excites across it, and leaves the masses as they are.

A series can swing between its points, so 32 further k-points beside the edges were calculated and kept out of the fit:

| k | V1 calculated | V1 fitted | C1 calculated | C1 fitted |
| --- | --- | --- | --- | --- |
| (0.007, −0.018, −0.011) | 1.0305 | 1.0305 | 1.7780 | 1.7780 |
| (−0.039, −0.013, 0.028) | 1.0292 | 1.0292 | 1.7900 | 1.7901 |
| (−0.024, 0.048, −0.071) | 1.0186 | 1.0186 | 1.8052 | 1.8054 |
| (−0.102, 0.088, 0.057) | 1.0222 | 1.0222 | 1.8071 | 1.8072 |
| (0.007, 0.232, −0.011) | 1.0345 | 1.0345 | 1.9505 | 1.9508 |
| (−0.039, 0.237, 0.028) | 1.0310 | 1.0310 | 1.9207 | 1.9219 |
| (−0.024, 0.298, −0.071) | 1.0253 | 1.0253 | 2.0179 | 2.0179 |
| (−0.102, 0.338, 0.057) | 1.0256 | 1.0255 | 1.9977 | 1.9982 |
| (0.007, 0.482, −0.011) | 1.0372 | 1.0372 | 2.1921 | 2.1924 |
| (−0.039, 0.487, 0.028) | 1.0355 | 1.0355 | 2.1840 | 2.1843 |
| (−0.024, −0.452, −0.071) | 1.0285 | 1.0284 | 2.2027 | 2.2040 |
| (−0.102, −0.412, 0.057) | 1.0312 | 1.0311 | 2.2044 | 2.2021 |
| (0.257, −0.018, −0.011) | 1.0353 | 1.0353 | 1.9472 | 1.9472 |
| (0.211, −0.013, 0.028) | 1.0327 | 1.0327 | 1.9041 | 1.9053 |
| (0.226, 0.048, −0.071) | 1.0268 | 1.0268 | 1.9919 | 1.9928 |
| (0.148, 0.088, 0.057) | 1.0293 | 1.0294 | 1.9412 | 1.9412 |
| (0.257, 0.232, −0.011) | 1.0375 | 1.0375 | 2.1663 | 2.1662 |
| (0.211, 0.237, 0.028) | 1.0367 | 1.0368 | 2.1407 | 2.1410 |
| (0.226, 0.298, −0.071) | 1.0277 | 1.0276 | 2.2052 | 2.2065 |
| (0.148, 0.338, 0.057) | 1.0315 | 1.0315 | 2.1843 | 2.1870 |
| (0.257, −0.268, −0.011) | 1.0244 | 1.0243 | 1.8718 | 1.8721 |
| (0.211, −0.263, 0.028) | 1.0244 | 1.0243 | 1.8695 | 1.8699 |
| (0.226, −0.202, −0.071) | 1.0163 | 1.0163 | 1.8655 | 1.8661 |
| (0.148, −0.162, 0.057) | 1.0215 | 1.0215 | 1.8296 | 1.8295 |
| (−0.493, −0.018, −0.011) | 1.0399 | 1.0399 | 2.1693 | 2.1692 |
| (0.461, −0.013, 0.028) | 1.0385 | 1.0384 | 2.1560 | 2.1565 |
| (0.476, 0.048, −0.071) | 1.0306 | 1.0305 | 2.1865 | 2.1857 |
| (0.398, 0.088, 0.057) | 1.0338 | 1.0338 | 2.1756 | 2.1771 |
| (−0.493, 0.482, −0.011) | 1.0186 | 1.0186 | 1.9742 | 1.9744 |
| (0.461, 0.487, 0.028) | 1.0180 | 1.0180 | 1.9830 | 1.9834 |
| (0.476, −0.452, −0.071) | 1.0110 | 1.0110 | 1.9904 | 1.9912 |
| (0.398, −0.412, 0.057) | 1.0148 | 1.0149 | 1.9636 | 1.9641 |

Over all the bands, weighted by how near each level is to its edge, the root mean square miss is 0.3 meV. The series doesn't overshoot the calculated edges.

### Valleys and band edges

A valley is a minimum of a band's distance from the gap. Minima with a barrier of under 15 meV between them count as one valley, which is placed at a point of symmetry if it holds one, and its depth is that of its lowest point. These lie within 0.3 eV of their edge. Copies are those that symmetry makes, less any that are joined in that way, and more copies or bands hold more carriers at the same energy.

| Carriers | k | Depth (eV) | Copies | Bands |
| --- | --- | --- | --- | --- |
| holes | (0.5, 0, 0) | 0.000 | 1 | 1 |
| holes | (0, 0.5, 0) | 0.157 | 1 | 1 |
| holes | (0.5, 0.5, 0) | 0.245 | 1 | 1 |
| electrons | (0, 0, 0) | 0.000 | 1 | 1 |

The highest valence band is 0.27 eV wide among the calculated points, and the lowest conduction band 1.03 eV.

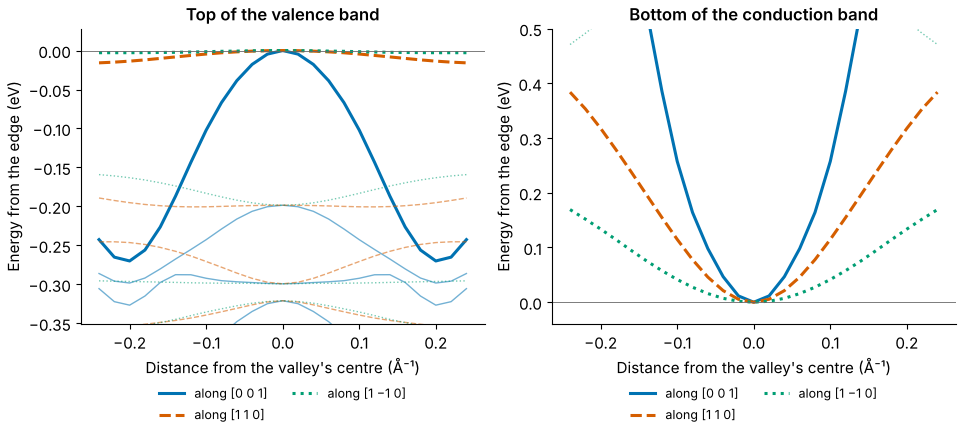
The interpolated bands of LiLaYGe3Se9Cl (F3) near each edge, in r²SCAN, along the three principal axes of that side's conductivity. Thick lines are the band at the edge, and thin ones any of the next three that come into view. The two panels have their own scales.

The band at the holes' edge, in eV from that edge, through k = (0.5, 0, 0):

| Distance (Å⁻¹) | Along [0 0 1] | Along [1 1 0] | Along [1 −1 0] |
| --- | --- | --- | --- |
| −0.24 | −0.2426 | −0.0158 | −0.0028 |
| −0.22 | −0.2651 | −0.0149 | −0.0028 |
| −0.20 | −0.2700 | −0.0136 | −0.0028 |
| −0.18 | −0.2560 | −0.0120 | −0.0027 |
| −0.16 | −0.2264 | −0.0101 | −0.0025 |
| −0.14 | −0.1868 | −0.0082 | −0.0023 |
| −0.12 | −0.1435 | −0.0063 | −0.0019 |
| −0.10 | −0.1021 | −0.0045 | −0.0015 |
| −0.08 | −0.0668 | −0.0029 | −0.0010 |
| −0.06 | −0.0387 | −0.0017 | −0.0007 |
| −0.04 | −0.0178 | −0.0008 | −0.0003 |
| −0.02 | −0.0046 | −0.0002 | −0.0001 |
| 0.00 | 0.0000 | 0.0000 | 0.0000 |
| 0.02 | −0.0046 | −0.0002 | −0.0001 |
| 0.04 | −0.0178 | −0.0008 | −0.0003 |
| 0.06 | −0.0387 | −0.0017 | −0.0007 |
| 0.08 | −0.0668 | −0.0029 | −0.0010 |
| 0.10 | −0.1021 | −0.0045 | −0.0015 |
| 0.12 | −0.1435 | −0.0063 | −0.0019 |
| 0.14 | −0.1868 | −0.0082 | −0.0023 |
| 0.16 | −0.2264 | −0.0101 | −0.0025 |
| 0.18 | −0.2560 | −0.0120 | −0.0027 |
| 0.20 | −0.2700 | −0.0136 | −0.0028 |
| 0.22 | −0.2651 | −0.0149 | −0.0028 |
| 0.24 | −0.2426 | −0.0158 | −0.0028 |

Its rise is its mean move away from the gap at ±0.04 Å⁻¹, and a parabola has m/mₑ = 3.81 eV Å² × k² over that rise. These masses are the fitted series' at this one point, and the next section's average over all the warm carriers.

| Along | Rise (meV) | Mass (mₑ) |
| --- | --- | --- |
| [0 0 1] | 17.80 | 0.34 |
| [1 1 0] | 0.80 | 7.6 |
| [1 −1 0] | 0.30 | 20 |

The band at the electrons' edge, in eV from that edge, through k = (0, 0, 0):

| Distance (Å⁻¹) | Along [0 0 1] | Along [1 1 0] | Along [1 −1 0] |
| --- | --- | --- | --- |
| −0.24 | 0.7341 | 0.3839 | 0.1693 |
| −0.22 | 0.8187 | 0.3534 | 0.1519 |
| −0.20 | 0.8375 | 0.3177 | 0.1336 |
| −0.18 | 0.7840 | 0.2787 | 0.1144 |
| −0.16 | 0.6748 | 0.2379 | 0.0946 |
| −0.14 | 0.5335 | 0.1962 | 0.0754 |
| −0.12 | 0.3858 | 0.1548 | 0.0577 |
| −0.10 | 0.2575 | 0.1148 | 0.0415 |
| −0.08 | 0.1641 | 0.0778 | 0.0274 |
| −0.06 | 0.0980 | 0.0459 | 0.0158 |
| −0.04 | 0.0467 | 0.0212 | 0.0071 |
| −0.02 | 0.0115 | 0.0054 | 0.0018 |
| 0.00 | 0.0000 | 0.0000 | 0.0000 |
| 0.02 | 0.0115 | 0.0054 | 0.0018 |
| 0.04 | 0.0467 | 0.0212 | 0.0071 |
| 0.06 | 0.0980 | 0.0459 | 0.0158 |
| 0.08 | 0.1641 | 0.0778 | 0.0274 |
| 0.10 | 0.2575 | 0.1148 | 0.0415 |
| 0.12 | 0.3858 | 0.1548 | 0.0577 |
| 0.14 | 0.5335 | 0.1962 | 0.0754 |
| 0.16 | 0.6748 | 0.2379 | 0.0946 |
| 0.18 | 0.7840 | 0.2787 | 0.1144 |
| 0.20 | 0.8375 | 0.3177 | 0.1336 |
| 0.22 | 0.8187 | 0.3534 | 0.1519 |
| 0.24 | 0.7341 | 0.3839 | 0.1693 |

Its rises and masses are found in the same way.

| Along | Rise (meV) | Mass (mₑ) |
| --- | --- | --- |
| [0 0 1] | 46.70 | 0.13 |
| [1 1 0] | 21.20 | 0.29 |
| [1 −1 0] | 7.10 | 0.86 |

### Effective masses

The mass that counts for conduction averages over every valley and band that the carriers occupy. With one time τ between collisions, σ = ne²τ/m, so the calculated σ/τ and n give the tensor 1/m without any knowledge of τ.

For holes at 300 K, BoltzTraP2 returned these densities and conductivities, with σ/τ in 10¹⁶ S/(m s):

| Fermi level into the band (eV) | Holes per cm³ | xx | xy | xz | yy | yz | zz |
| --- | --- | --- | --- | --- | --- | --- | --- |
| −0.240 | 1.47×10¹⁶ | 0.0003 | 0.0003 | −0.0004 | 0.0007 | −0.0005 | 0.1126 |
| −0.220 | 3.18×10¹⁶ | 0.0007 | 0.0006 | −0.0009 | 0.0015 | −0.0011 | 0.2441 |
| −0.200 | 6.89×10¹⁶ | 0.0015 | 0.0014 | −0.0019 | 0.0034 | −0.0024 | 0.5291 |
| −0.180 | 1.49×10¹⁷ | 0.0031 | 0.0030 | −0.0042 | 0.0073 | −0.0052 | 1.1465 |
| −0.160 | 3.24×10¹⁷ | 0.0068 | 0.0064 | −0.0091 | 0.0157 | −0.0114 | 2.4838 |
| −0.140 | 7.01×10¹⁷ | 0.0147 | 0.0140 | −0.0197 | 0.0340 | −0.0246 | 5.3767 |
| −0.120 | 1.51×10¹⁸ | 0.0318 | 0.0301 | −0.0426 | 0.0734 | −0.0531 | 11.6209 |
| −0.100 | 3.26×10¹⁸ | 0.0682 | 0.0646 | −0.0918 | 0.1573 | −0.1145 | 25.0328 |
| −0.080 | 6.98×10¹⁸ | 0.1446 | 0.1370 | −0.1962 | 0.3332 | −0.2449 | 53.5412 |
| −0.060 | 1.47×10¹⁹ | 0.2990 | 0.2837 | −0.4129 | 0.6880 | −0.5164 | 112.8320 |
| −0.040 | 3.02×10¹⁹ | 0.5892 | 0.5604 | −0.8427 | 1.3512 | −1.0576 | 230.8670 |
| −0.020 | 5.89×10¹⁹ | 1.0640 | 1.0160 | −1.6257 | 2.4251 | −2.0534 | 447.4790 |

Between those rows, the 1.0×10¹⁷ holes per cm³ of a net doping of 10¹⁷ have this σ/τ, in the same unit:

```
    0.0021     0.0020    -0.0028
    0.0020     0.0049    -0.0035
   -0.0028    -0.0035     0.7676
```

Dividing by ne²/mₑ = 0.2818, also in that unit, gives 1/m in 1/mₑ:

```
    0.007     0.007    -0.010
    0.007     0.017    -0.012
   -0.010    -0.012     2.724
```

Its principal masses are 0.37 along [0 0 1], over 30 along [1 1 0] and over 30 along [1 −1 0]. The conductivity mass of grains side by side is their harmonic mean, 1.09 mₑ. The Fermi level lies 0.190 eV from the edge, inside the gap, where one parabolic band of free electrons would hold 1.59×10¹⁶ per cm³. The density-of-states mass is therefore (1.00×10¹⁷/1.59×10¹⁶)^(2/3) = 3.41 mₑ.

With four different tenths of the k-points left out of the fit, though never the two at the edges, the conductivity mass is 1.087, 1.079, 1.088 and 1.091. Its largest change, 0.012 mₑ, is taken as the error from the sampling.

For electrons at 300 K, BoltzTraP2 returned these densities and conductivities, with σ/τ in 10¹⁶ S/(m s):

| Fermi level into the band (eV) | Electrons per cm³ | xx | xy | xz | yy | yz | zz |
| --- | --- | --- | --- | --- | --- | --- | --- |
| −0.155 | 1.25×10¹⁶ | 0.0500 | 0.0304 | −0.0009 | 0.0905 | −0.0010 | 0.2489 |
| −0.135 | 2.71×10¹⁶ | 0.1082 | 0.0659 | −0.0020 | 0.1960 | −0.0022 | 0.5389 |
| −0.115 | 5.86×10¹⁶ | 0.2339 | 0.1426 | −0.0044 | 0.4238 | −0.0047 | 1.1656 |
| −0.095 | 1.26×10¹⁷ | 0.5045 | 0.3075 | −0.0094 | 0.9141 | −0.0101 | 2.5147 |
| −0.075 | 2.71×10¹⁷ | 1.0819 | 0.6598 | −0.0202 | 1.9607 | −0.0218 | 5.3963 |
| −0.055 | 5.76×10¹⁷ | 2.2934 | 1.3994 | −0.0430 | 4.1573 | −0.0464 | 11.4519 |
| −0.035 | 1.20×10¹⁸ | 4.7506 | 2.9026 | −0.0897 | 8.6166 | −0.0970 | 23.7798 |
| −0.015 | 2.40×10¹⁸ | 9.4432 | 5.7845 | −0.1810 | 17.1474 | −0.1962 | 47.4913 |
| +0.005 | 4.54×10¹⁸ | 17.6083 | 10.8347 | −0.3477 | 32.0389 | −0.3785 | 89.2954 |
| +0.025 | 7.97×10¹⁸ | 30.2415 | 18.7428 | −0.6266 | 55.2057 | −0.6888 | 155.4370 |
| +0.045 | 1.29×10¹⁹ | 47.5974 | 29.8132 | −1.0545 | 87.3014 | −1.1800 | 249.5220 |
| +0.065 | 1.95×10¹⁹ | 69.1802 | 43.9707 | −1.6710 | 127.6830 | −1.9128 | 372.5080 |
| +0.085 | 2.78×10¹⁹ | 94.0984 | 60.9932 | −2.5296 | 175.0240 | −2.9607 | 524.2590 |
| +0.105 | 3.77×10¹⁹ | 121.3810 | 80.7182 | −3.6875 | 227.8930 | −4.4067 | 704.9380 |
| +0.125 | 4.94×10¹⁹ | 150.1260 | 103.1260 | −5.1631 | 285.0440 | −6.3075 | 915.5070 |
| +0.145 | 6.30×10¹⁹ | 179.4830 | 128.3430 | −6.9147 | 345.4160 | −8.6541 | 1157.8900 |

Between those rows, the 1.0×10¹⁷ electrons per cm³ of a net doping of 10¹⁷ have this σ/τ, in the same unit:

```
    0.3992     0.2434    -0.0074
    0.2434     0.7234    -0.0080
   -0.0074    -0.0080     1.9898
```

Dividing by ne²/mₑ = 0.2818, also in that unit, gives 1/m in 1/mₑ:

```
    1.417     0.864    -0.026
    0.864     2.567    -0.028
   -0.026    -0.028     7.061
```

Its principal masses are 0.14 along [0 0 1], 0.33 along [1 1 0] and 1.0 along [1 −1 0]. The conductivity mass of grains side by side is their harmonic mean, 0.272 mₑ. The Fermi level lies 0.101 eV from the edge, inside the gap, where one parabolic band of free electrons would hold 5.07×10¹⁷ per cm³. The density-of-states mass is therefore (1.00×10¹⁷/5.07×10¹⁷)^(2/3) = 0.339 mₑ.

With four different tenths of the k-points left out of the fit, though never the two at the edges, the conductivity mass is 0.2722, 0.2731, 0.2729 and 0.2719. Its largest change, 0.0015 mₑ, is taken as the error from the sampling. BoltzTraP2's four fits and sums, for both carriers, took 25 s on 4 CPUs (AMD EPYC).

Hotter carriers reach further from the edge, where a band is no longer a parabola and other valleys begin:

| Carriers | T (K) | Lightest | Middle | Heaviest | Conductivity mass | Density-of-states mass |
| --- | --- | --- | --- | --- | --- | --- |
| holes | 300 | 0.367 | over 30 | over 30 | 1.09 | 3.41 |
| holes | 600 | 0.432 | over 30 | over 30 | 1.29 | 2.51 |
| holes | 900 | 0.570 | over 30 | over 30 | 1.69 | 2.24 |
| electrons | 300 | 0.142 | 0.330 | 1.05 | 0.272 | 0.339 |
| electrons | 600 | 0.149 | 0.393 | 1.39 | 0.301 | 0.369 |
| electrons | 900 | 0.154 | 0.474 | 1.88 | 0.329 | 0.397 |

### The undoped crystal

A band holds carriers as N = 2(m kT/2πħ²)^(3/2) levels at its edge would, with m the density-of-states mass above. Heat then excites nᵢ = √(N_c N_v) exp(−E_g/2kT) of each kind. The gap is 0.737 + 0.948 = 1.685 eV, with the correction from the dielectric-dependent hybrid of r²SCAN, and is kept at its value for atoms at rest. Hybrids differ in how much exact exchange they mix in, and so in the gap. In the calculation of this polymorph's optics, HSE06 widens it by 1.237 − 0.722 = 0.515 eV. That would multiply nᵢ at 300 K by exp((0.948 − 0.515) eV/2kT), which is about 4300, and shows how uncertain nᵢ is.

| T (K) | N_c (per cm³) | N_v (per cm³) | E_g/2kT | nᵢ (per cm³) | Fermi level above the valence top (eV) |
| --- | --- | --- | --- | --- | --- |
| 300 | 4.95×10¹⁸ | 1.58×10²⁰ | 32.58 | 1.98×10⁵ | 0.887 |
| 600 | 1.59×10¹⁹ | 2.83×10²⁰ | 16.29 | 5.65×10¹² | 0.917 |
| 900 | 3.27×10¹⁹ | 4.38×10²⁰ | 10.86 | 2.30×10¹⁵ | 0.943 |

### The Hall effect

With one kind of carrier alone, a Hall measurement gives n/r in place of the carriers' density n. With one time between collisions, the factor r is 1 for a single parabolic band, and departs from it where bands are warped or where light and heavy carriers conduct together. The sums were taken on a mesh of 45×45×33. For each carrier, S is the sum of v²(−∂f/∂E) along an axis, in 1/mₑ, and A is that of the slopes times the band's curvature in the plane of two axes, in 1/mₑ². For a field along axis 3, r₃ = A₁₂/(S₁S₂), and likewise for the others. None is given where the carriers would have to move along an axis with a mass over 3, since they would hop. A time that changes with energy would raise r. The fit and these sums took 11 s on 16 CPUs (Intel Xeon @ 2.80GHz).

For electrons, axes 1, 2 and 3 lie along [0 0 1], [1 1 0] and [1 −1 0].

| T (K) | Per cm³ | S₁ | S₂ | S₃ | A₂₃ | A₁₃ | A₁₂ | r₁ | r₂ | r₃ |
| --- | --- | --- | --- | --- | --- | --- | --- | --- | --- | --- |
| 300 | 10¹⁷ | 7.062 | 3.029 | 0.9536 | 2.932 | 6.770 | 21.49 | 1.02 | 1.01 | 1.00 |
| 300 | 10¹⁹ | 6.888 | 2.874 | 0.8861 | 2.593 | 6.132 | 19.89 | 1.02 | 1.00 | 1.00 |
| 300 | 10²⁰ | 6.434 | 2.103 | 0.4744 | 1.041 | 3.133 | 13.66 | 1.04 | 1.03 | 1.01 |
| 600 | 10¹⁷ | 6.707 | 2.547 | 0.7209 | 1.978 | 4.937 | 17.31 | 1.08 | 1.02 | 1.01 |
| 600 | 10¹⁹ | 6.645 | 2.459 | 0.6776 | 1.805 | 4.603 | 16.56 | 1.08 | 1.02 | 1.01 |
| 600 | 10²⁰ | 6.390 | 1.902 | 0.3956 | 0.8399 | 2.660 | 12.42 | 1.12 | 1.05 | 1.02 |
| 900 | 10¹⁷ | 6.482 | 2.110 | 0.5333 | 1.326 | 3.618 | 14.10 | 1.18 | 1.05 | 1.03 |
| 900 | 10¹⁹ | 6.450 | 2.051 | 0.5069 | 1.231 | 3.429 | 13.65 | 1.18 | 1.05 | 1.03 |
| 900 | 10²⁰ | 6.256 | 1.627 | 0.3317 | 0.6552 | 2.239 | 10.68 | 1.22 | 1.08 | 1.05 |

### Limits

A mass's error bar is its largest change when a tenth of the k-points is left out of the fit. That covers the sampling alone, and not the functional or the model. Along [1 1 0] and [1 −1 0] the holes' mass is over 3, so their motion that way would be by hopping, and band transport's values along it aren't to be believed. Spin–orbit coupling is left out of F3-1, though heavy elements make up much of a band edge in the run that relaxed the cell, so that side's mass is uncertain. No Boltzmann mobility is given. It would need the static permittivity and the elastic constants of this cell from DFT. Whether the crystal can be doped is a question for its defects.
